# Simulated properties of Na3Hg2HN6O19, polymorph S2

The nominal charges in Na3Hg2HN6O19 are Na +1, Hg +2, H +1, N +5 and O -2. A structure search gave the polymorphs and their orderings their names. “The learned potential” is the interatomic potential of that search. Our DFT code, like VASP, is a plane-wave DFT code. These logs supplement a report on the compound, whose other calculations supply the inputs that aren't derived here.

S2, an ordered state, as relaxed in r²SCAN+rVV10 with no U, in fractional coordinates:
P1; a 7.848, b 8.084, c 11.791, α 90.3, β 91.5, γ 90.1
Na 0.819 0.140 0.001
Na 0.606 0.928 0.563
Na 0.675 0.649 0.814
Na 0.530 0.949 0.267
Na 0.952 0.451 0.558
Na 0.884 0.431 0.262
Hg 0.203 0.751 0.020
Hg 0.086 0.006 0.582
Hg 0.277 0.244 0.805
Hg 0.386 0.505 0.246
H 0.251 0.278 0.585
H 0.496 0.707 0.114
N 0.847 0.133 0.385
N 0.132 0.337 0.043
N 0.836 0.981 0.781
N 0.360 0.841 0.780
N 0.596 0.285 0.667
N 0.638 0.630 0.435
N 0.112 0.721 0.425
N 0.387 0.225 0.401
N 0.901 0.788 0.161
N 0.448 0.083 0.018
N 0.678 0.487 0.031
N 0.044 0.582 0.811
O 0.660 0.503 0.376
O 0.094 0.746 0.533
O 0.977 0.651 0.150
O 0.411 0.082 0.433
O 0.297 0.049 0.038
O 0.747 0.416 0.951
O 0.712 0.296 0.599
O 0.000 0.674 0.894
O 0.055 0.307 0.130
O 0.971 0.228 0.406
O 0.224 0.924 0.779
O 0.843 0.889 0.693
O 0.910 0.116 0.784
O 0.421 0.793 0.874
O 0.744 0.164 0.307
O 0.268 0.420 0.045
O 0.383 0.249 0.292
O 0.144 0.835 0.362
O 0.568 0.037 0.080
O 0.782 0.798 0.228
O 0.197 0.548 0.799
O 0.656 0.412 0.123
O 0.738 0.663 0.515
O 0.528 0.145 0.684
O 0.930 0.533 0.746
O 0.540 0.408 0.719
O 0.094 0.574 0.393
O 0.513 0.724 0.413
O 0.366 0.344 0.465
O 0.950 0.909 0.105
O 0.630 0.634 0.019
O 0.484 0.170 0.932
O 0.157 0.247 0.634
O 0.394 0.731 0.160
O 0.432 0.804 0.692
O 0.827 0.006 0.445
O 0.752 0.931 0.862
O 0.074 0.281 0.949
Na has 7 to 9 O at 2.30–2.76 Å; Hg has 2 to 6 O at 2.10–2.64 Å (uncounted ones from 2.56); H has 1 O at 0.98–1.00 Å; N has 3 O at 1.22–1.30 Å.
By those neighbours, the Na polyhedra share corners and edges with one another and form sheets; the Hg polyhedra share corners with one another and form isolated groups; no two H share an anion; no two N share an anion. All the bonds between cations and anions together form a three-dimensional network.

A calculation below may use another cell or other axes, or relax the structure again.

## Thermal expansion and heat capacity of polymorph S2

The phonons here are calculated in the learned interatomic potential that was used for the structure search.

A harmonic crystal doesn't expand. A real one does because its frequencies change with strain, so that straining it can lower the phonons' free energy at the cost of some elastic energy. Two routes are taken. The first expands to first order about the static structure, which gives every direction. The second finds the least of the free energy over several volumes, which also gives the bulk modulus against temperature, but it keeps the static shape of the cell at each volume. Neither includes the change of frequency that the phonons' own amplitudes bring.

### Polymorph S2

The structure (P1, 62 atoms) was taken from DFT and relaxed again in the learned potential, since phonons need a structure at rest in the forces that are used. Its volume went from 12.062 to 12.254 Å³ per atom, a change of 1.6%, and the furthest that an atom moved within the cell was 0.135 Å. The conventional cell is then a = 7.919, b = 8.130 and c = 11.804 Å, with α = 90.5°, β = 91.4° and γ = 90.1°.

The force constants come from moving each of the 62 atoms of the primitive cell by ±0.02 Å along three axes, in a supercell of 496 atoms whose shortest repeat is 19.5 Å. On a mesh of 8×8×4 wave vectors, which avoids Γ, the frequencies reach 107.34 THz and average 16.49 THz. As interpolated, the lowest is imaginary, at 0.11i THz, and the 0.01% of the modes that are imaginary or under 0.1 THz are left out of every sum.

The softest interpolated modes were calculated again in supercells that hold their wave vectors, which are given in the conventional cell's reciprocal axes.

| q | Atoms in the supercell | Lowest mode as interpolated (THz) | Calculated directly (THz) |
| --- | --- | --- | --- |
| (0, 0, 1/5) | 310 | 0.21i | 0.29 |

The mesh's modes are spread as follows, per atom of the crystal. Each mode is divided among the elements by their shares of its kinetic energy.

| Frequency (THz) | All | H | N | O | Na | Hg |
| --- | --- | --- | --- | --- | --- | --- |
| 0.00 to 3.58 | 0.6726 | 0.0005 | 0.0665 | 0.3732 | 0.0662 | 0.1663 |
| 3.58 to 7.16 | 0.8431 | 0.0006 | 0.0554 | 0.5787 | 0.1910 | 0.0173 |
| 7.16 to 10.74 | 0.1613 | 0.0020 | 0.0105 | 0.1110 | 0.0327 | 0.0051 |
| 10.74 to 14.31 | 0.0484 | 0.0017 | 0.0003 | 0.0430 | 0.0001 | 0.0033 |
| 14.31 to 17.89 | 0.0161 | 0.0005 | 0.0001 | 0.0144 | 0.0000 | 0.0011 |
| 17.89 to 21.47 | 0.0484 | 0.0000 | 0.0029 | 0.0455 | 0.0000 | 0.0000 |
| 21.47 to 25.05 | 0.5095 | 0.0152 | 0.1396 | 0.3544 | 0.0001 | 0.0002 |
| 25.05 to 28.63 | 0.0389 | 0.0002 | 0.0295 | 0.0092 | 0.0000 | 0.0000 |
| 28.63 to 32.21 | 0.0806 | 0.0170 | 0.0044 | 0.0592 | 0.0000 | 0.0000 |
| 32.21 to 35.78 | 0.1452 | 0.0129 | 0.0017 | 0.1305 | 0.0000 | 0.0000 |
| 35.78 to 39.36 | 0.0323 | 0.0150 | 0.0110 | 0.0062 | 0.0000 | 0.0000 |
| 39.36 to 42.94 | 0.1774 | 0.0005 | 0.1236 | 0.0533 | 0.0000 | 0.0000 |
| 42.94 to 46.52 | 0.1935 | 0.0003 | 0.1351 | 0.0581 | 0.0000 | 0.0000 |
| 96.62 to 100.20 | 0.0161 | 0.0151 | 0.0000 | 0.0010 | 0.0000 | 0.0000 |
| 103.78 to 107.35 | 0.0161 | 0.0152 | 0.0000 | 0.0009 | 0.0000 | 0.0000 |

#### Heat capacity and entropy

With x = hν/kT, a mode adds k·x²eˣ/(eˣ − 1)² to the heat capacity, k[x/(eˣ − 1) − ln(1 − e⁻ˣ)] to the entropy, and hν/2 + kT ln(1 − e⁻ˣ) to the free energy. These are averaged over the mesh, and given per atom. The mean square frequency is 558.08 THz², which corresponds to a Debye temperature of (h/k)·√(5⟨ν²⟩/3) = 1464 K.

| T (K) | Free energy (meV) | Energy (meV) | Entropy (k) | Cv (k) | Cv (J/(g K)) |
| --- | --- | --- | --- | --- | --- |
| 0 | 102.29 | 102.29 | 0.0000 | 0.0000 | 0.0000 |
| 30 | 102.16 | 102.58 | 0.1601 | 0.3083 | 0.0925 |
| 40 | 101.98 | 102.91 | 0.2718 | 0.4765 | 0.1430 |
| 50 | 101.69 | 103.40 | 0.3958 | 0.6393 | 0.1918 |
| 75 | 100.49 | 105.15 | 0.7216 | 0.9698 | 0.2909 |
| 100 | 98.59 | 107.49 | 1.0330 | 1.1908 | 0.3572 |
| 125 | 96.06 | 110.23 | 1.3158 | 1.3408 | 0.4022 |
| 150 | 92.94 | 113.24 | 1.5706 | 1.4524 | 0.4357 |
| 200 | 85.19 | 119.89 | 2.0134 | 1.6278 | 0.4883 |
| 250 | 75.68 | 127.24 | 2.3931 | 1.7791 | 0.5337 |
| 300 | 64.63 | 135.21 | 2.7299 | 1.9169 | 0.5751 |
| 350 | 52.20 | 143.74 | 3.0349 | 2.0415 | 0.6124 |
| 400 | 38.52 | 152.78 | 3.3149 | 2.1522 | 0.6456 |
| 450 | 23.67 | 162.26 | 3.5741 | 2.2493 | 0.6748 |
| 500 | 7.74 | 172.14 | 3.8156 | 2.3336 | 0.7001 |
| 600 | −27.06 | 192.87 | 4.2536 | 2.4694 | 0.7408 |
| 700 | −65.43 | 214.60 | 4.6423 | 2.5708 | 0.7712 |
| 800 | −106.96 | 237.10 | 4.9908 | 2.6471 | 0.7941 |
| 900 | −151.34 | 260.17 | 5.3061 | 2.7055 | 0.8116 |
| 1000 | −198.33 | 283.69 | 5.5936 | 2.7510 | 0.8253 |

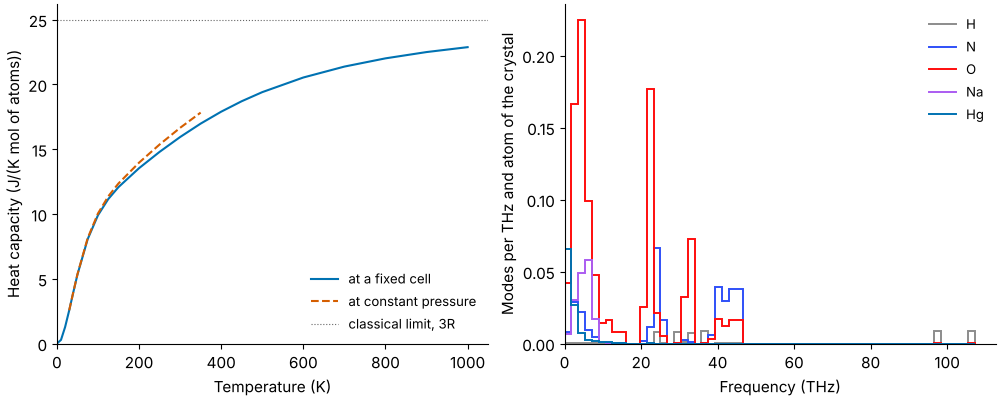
The lattice's heat capacity in S2 (left), and the density of the phonons from which it comes, divided among the elements by their shares of each mode's kinetic energy (right). The curve at constant pressure ends before the strain from warming passes 1.7% in the mean or 3% in one direction.

#### Stiffness

The cell was strained by ±0.6% in each of the six Voigt directions, with shears as engineering strains, and its atoms were relaxed each time. x, y and z are the Cartesian axes in which the conventional cell's unit vectors are a = (1.000, 0.000, 0.000), b = (−0.002, 1.000, 0.000), c = (−0.025, −0.008, 1.000). Stresses are in GPa, and positive in tension.

| Strain | xx | yy | zz | yz | xz | xy | Energy (meV/atom) | Largest shift (Å) |
| --- | --- | --- | --- | --- | --- | --- | --- | --- |
| +xx | 0.186 | 0.106 | 0.120 | 0.009 | −0.015 | 0.001 | 0.043 | 0.023 |
| −xx | −0.194 | −0.110 | −0.124 | −0.007 | 0.014 | −0.001 | 0.043 | 0.023 |
| +yy | 0.105 | 0.236 | 0.115 | 0.006 | −0.010 | 0.002 | 0.053 | 0.019 |
| −yy | −0.112 | −0.248 | −0.119 | −0.005 | 0.009 | −0.002 | 0.055 | 0.020 |
| +zz | 0.118 | 0.114 | 0.242 | 0.000 | −0.002 | −0.002 | 0.056 | 0.021 |
| −zz | −0.126 | −0.119 | −0.250 | 0.001 | 0.000 | 0.002 | 0.057 | 0.021 |
| +yz | 0.008 | 0.005 | −0.001 | 0.073 | −0.002 | −0.004 | 0.015 | 0.017 |
| −yz | −0.009 | −0.006 | 0.000 | −0.072 | 0.001 | 0.004 | 0.015 | 0.018 |
| +xz | −0.015 | −0.010 | −0.002 | −0.001 | 0.074 | 0.000 | 0.015 | 0.011 |
| −xz | 0.014 | 0.009 | 0.001 | 0.002 | −0.074 | −0.001 | 0.017 | 0.011 |
| +xy | −0.001 | 0.001 | −0.003 | −0.004 | 0.001 | 0.062 | 0.012 | 0.016 |
| −xy | −0.002 | −0.003 | 0.002 | 0.004 | −0.001 | −0.063 | 0.013 | 0.017 |

Each column of the stiffness is the difference between two such stresses over 0.012. So C₁₁ = (0.186 − (−0.194))/0.012 = 31.6 GPa. Making the matrix symmetric and giving it the relaxed structure's symmetry changes no entry by more than 0.1 GPa.

| C (GPa) | xx | yy | zz | yz | xz | xy |
| --- | --- | --- | --- | --- | --- | --- |
| xx | 31.6 | 18.0 | 20.3 | 1.3 | −2.4 | 0.1 |
| yy | 18.0 | 40.3 | 19.5 | 0.9 | −1.6 | 0.4 |
| zz | 20.3 | 19.5 | 41.0 | −0.1 | −0.2 | −0.4 |
| yz | 1.3 | 0.9 | −0.1 | 12.1 | −0.2 | −0.7 |
| xz | −2.4 | −1.6 | −0.2 | −0.2 | 12.3 | 0.1 |
| xy | 0.1 | 0.4 | −0.4 | −0.7 | 0.1 | 10.4 |

Its least eigenvalue is 10.0 GPa, so it resists every strain. Its inverse is the compliance S, and one over the sum of S's upper left nine entries is the static bulk modulus under even pressure, 24.7 GPa.

#### Grüneisen parameters

The force constants were calculated again in each of the twelve strained cells. A mode with eigenvector e and angular frequency ω then has γᵢ = −⟨e|∂D/∂εᵢ|e⟩/(2ω²) = −∂ln ω/∂εᵢ, where D is the dynamical matrix, and its volume parameter is the mean of γ along x, y and z. The optical modes at Γ are these. Modes within 0.005 THz share their mean. No separate long-range electric term is added to the phonons, so the splitting of longitudinal from transverse optical modes is missing at Γ and rough near it.

| Mode | THz | Mostly | γ xx | γ yy | γ zz | γ volume |
| --- | --- | --- | --- | --- | --- | --- |
| 4 | 0.93 | Hg 78% | 1.04 | 2.17 | 0.94 | 1.38 |
| 5 | 1.01 | Hg 72% | 3.75 | −1.67 | 0.76 | 0.94 |
| 6 | 1.05 | Hg 61% | 4.97 | 1.75 | 2.81 | 3.18 |
| 7 | 1.18 | Hg 68% | 1.16 | 0.03 | 0.38 | 0.52 |
| 8 | 1.26 | Hg 68% | 1.17 | 0.07 | 1.15 | 0.80 |
| 9 | 1.35 | Hg 55% | 0.88 | 0.21 | 0.11 | 0.40 |
| 10 | 1.42 | Hg 61% | 2.30 | 0.90 | −0.13 | 1.02 |
| 11 | 1.55 | Hg 40% | 0.40 | −0.72 | −0.12 | −0.15 |
| 12 | 1.67 | O 54% | 0.67 | 0.23 | −0.45 | 0.15 |
| 13 | 1.72 | O 62% | 1.81 | 0.36 | 0.22 | 0.80 |
| 14 | 1.79 | O 61% | 6.35 | 0.23 | 2.71 | 3.09 |
| 15 | 1.89 | O 60% | 2.42 | 1.09 | 1.42 | 1.64 |
| 16 | 1.94 | O 62% | 1.99 | 1.23 | 0.86 | 1.36 |
| 17 | 2.04 | O 54% | 0.54 | 0.37 | 0.70 | 0.54 |
| 18 | 2.10 | O 70% | 2.91 | 0.88 | 0.76 | 1.52 |
| 19 | 2.11 | O 44% | 0.85 | 0.06 | 0.89 | 0.60 |
| 20 | 2.14 | O 59% | 1.32 | 0.85 | 0.26 | 0.81 |
| 21 | 2.29 | O 56% | 1.67 | 1.18 | 0.20 | 1.02 |
| 22 | 2.39 | O 55% | 0.62 | 0.84 | 0.10 | 0.52 |
| 23 | 2.41 | O 64% | 1.70 | 0.36 | −0.45 | 0.54 |
| 24 | 2.52 | O 51% | 1.43 | 0.88 | 0.98 | 1.10 |
| 25 | 2.58 | O 65% | 2.67 | 1.85 | 1.58 | 2.03 |
| 26 | 2.67 | O 66% | 1.38 | 1.13 | 0.86 | 1.12 |
| 27 | 2.72 | O 69% | 0.83 | 1.30 | 0.88 | 1.00 |
| 28 | 2.84 | O 73% | 1.33 | 0.82 | 1.52 | 1.22 |
| 29 | 2.86 | O 70% | 3.37 | 1.75 | 2.01 | 2.38 |
| 30 | 2.91 | O 67% | 2.01 | 1.33 | 1.50 | 1.61 |
| 31 | 2.92 | O 70% | 1.70 | 1.36 | 0.76 | 1.27 |
| 32 | 2.98 | O 69% | 1.18 | 1.16 | 0.99 | 1.11 |
| 33 | 3.08 | O 76% | 2.34 | 1.22 | 2.48 | 2.01 |
| 34 | 3.12 | O 73% | 1.39 | 1.67 | 1.01 | 1.35 |
| 35 | 3.14 | O 69% | 2.02 | 1.75 | 1.23 | 1.67 |
| 36 | 3.22 | O 68% | 1.48 | 1.08 | 0.76 | 1.11 |
| 37 | 3.30 | O 74% | 1.52 | 1.05 | 1.10 | 1.22 |
| 38 | 3.35 | O 67% | 2.18 | 2.20 | 1.62 | 2.00 |
| 39 | 3.41 | O 75% | 1.58 | 1.64 | 0.90 | 1.37 |
| 40 | 3.44 | O 72% | 1.16 | 1.45 | 1.43 | 1.35 |
| 41 | 3.49 | O 72% | 1.13 | 1.48 | 1.20 | 1.27 |
| 42 | 3.58 | O 68% | 1.56 | 1.59 | 1.38 | 1.51 |
| 43 | 3.64 | O 79% | 1.40 | 1.06 | 1.14 | 1.20 |
| 44 | 3.69 | O 69% | 2.25 | 1.51 | 1.00 | 1.59 |
| 45 | 3.70 | O 73% | 1.25 | 1.58 | 1.17 | 1.33 |
| 46 | 3.81 | O 78% | 1.16 | 1.24 | 0.94 | 1.12 |
| 47 | 3.84 | O 71% | 1.40 | 1.99 | 1.10 | 1.50 |
| 48 | 3.86 | O 74% | 1.42 | 1.64 | 1.12 | 1.39 |
| 49 | 3.91 | O 77% | 1.84 | 0.98 | 1.56 | 1.46 |
| 50 | 3.96 | O 78% | 1.08 | 1.02 | 1.59 | 1.23 |
| 51 | 3.99 | O 79% | 1.60 | 0.86 | 1.58 | 1.35 |
| 52 | 4.06 | O 75% | 1.51 | 1.21 | 0.86 | 1.19 |
| 53 | 4.08 | O 65% | 1.31 | 2.33 | 1.43 | 1.69 |
| 54 | 4.11 | O 77% | 1.98 | 1.46 | 1.44 | 1.62 |
| 55 | 4.17 | O 78% | 2.12 | 1.31 | 1.44 | 1.63 |
| 56 | 4.27 | O 67% | 1.63 | 1.76 | 1.42 | 1.60 |
| 57 | 4.31 | O 78% | 1.75 | 1.35 | 1.16 | 1.42 |
| 58 | 4.35 | O 79% | 2.05 | 1.42 | 1.49 | 1.66 |
| 59 | 4.38 | O 74% | 1.70 | 1.61 | 1.30 | 1.54 |
| 60 | 4.42 | O 86% | 1.05 | 1.08 | 0.73 | 0.95 |
| 61 | 4.51 | O 81% | 1.21 | 1.04 | 1.02 | 1.09 |
| 62 | 4.58 | O 68% | 1.25 | 1.74 | 0.83 | 1.28 |
| 63 | 4.65 | O 76% | 0.86 | 1.47 | 1.22 | 1.18 |
| 64 | 4.71 | O 77% | 1.37 | 1.66 | 0.93 | 1.32 |
| 65 | 4.75 | O 73% | 1.47 | 1.55 | 1.35 | 1.45 |
| 66 | 4.83 | O 64% | 1.43 | 1.27 | 1.25 | 1.31 |
| 67 | 4.84 | O 64% | 1.14 | 2.15 | 1.16 | 1.48 |
| 68 | 4.88 | O 73% | 1.11 | 1.68 | 1.09 | 1.29 |
| 69 | 4.91 | O 72% | 1.76 | 2.20 | 1.33 | 1.76 |
| 70 | 4.96 | O 80% | 1.75 | 1.50 | 1.29 | 1.51 |
| 71 | 5.04 | O 77% | 1.18 | 1.40 | 1.30 | 1.29 |
| 72 | 5.06 | O 69% | 1.58 | 2.23 | 1.50 | 1.77 |
| 73 | 5.16 | O 60% | 1.12 | 1.63 | 1.62 | 1.46 |
| 74 | 5.22 | O 75% | 1.52 | 1.38 | 1.63 | 1.51 |
| 75 | 5.28 | O 69% | 1.45 | 1.96 | 1.69 | 1.70 |
| 76 | 5.36 | O 52% | 0.85 | 1.88 | 1.41 | 1.38 |
| 77 | 5.39 | O 61% | 1.80 | 1.63 | 1.84 | 1.76 |
| 78 | 5.49 | O 63% | 1.47 | 1.18 | 1.79 | 1.48 |
| 79 | 5.55 | O 81% | 1.68 | 1.74 | 1.34 | 1.59 |
| 80 | 5.63 | O 80% | 1.48 | 2.21 | 1.41 | 1.70 |
| 81 | 5.65 | O 72% | 1.38 | 1.57 | 1.81 | 1.59 |
| 82 | 5.78 | O 56% | 2.00 | 1.63 | 1.73 | 1.78 |
| 83 | 5.85 | O 60% | 1.43 | 1.00 | 1.27 | 1.24 |
| 84 | 5.92 | O 63% | 1.65 | 1.88 | 1.23 | 1.59 |
| 85 | 5.99 | O 58% | 1.29 | 1.92 | 1.47 | 1.56 |
| 86 | 6.20 | O 76% | 1.57 | 2.11 | 1.60 | 1.76 |
| 87 | 6.25 | O 57% | 1.36 | 1.31 | 1.63 | 1.43 |
| 88 | 6.31 | O 56% | 1.43 | 1.61 | 1.40 | 1.48 |
| 89 | 6.36 | O 50% | 1.45 | 1.37 | 1.94 | 1.59 |
| 90 | 6.57 | Na 51% | 1.49 | 1.96 | 1.67 | 1.71 |
| 91 | 6.66 | Na 55% | 1.82 | 1.37 | 1.36 | 1.52 |
| 92 | 6.73 | O 47% | 1.30 | 1.70 | 1.46 | 1.49 |
| 93 | 6.92 | Na 50% | 1.65 | 1.94 | 2.11 | 1.90 |
| 94 | 7.03 | O 52% | 1.69 | 1.43 | 2.04 | 1.72 |
| 95 | 7.32 | O 78% | 1.64 | 2.00 | 0.36 | 1.33 |
| 96 | 7.54 | O 74% | 1.55 | 1.91 | 0.89 | 1.45 |
| 97 | 7.58 | Na 57% | 1.45 | 1.79 | 1.72 | 1.65 |
| 98 | 7.74 | Na 54% | 1.59 | 1.95 | 2.02 | 1.85 |
| 99 | 7.89 | O 81% | 1.87 | 1.51 | 1.62 | 1.67 |
| 100 | 8.41 | O 80% | 0.22 | 0.85 | −0.09 | 0.33 |
| 101 | 8.70 | O 77% | 0.73 | 0.19 | 1.56 | 0.83 |
| 102 | 8.85 | O 79% | 0.64 | 0.48 | 1.04 | 0.72 |
| 103 | 9.00 | O 80% | 0.11 | 0.74 | −0.09 | 0.26 |
| 104 | 9.33 | O 77% | 0.82 | 0.94 | 0.96 | 0.91 |
| 105 | 11.92 | O 89% | 0.07 | 0.04 | 0.98 | 0.36 |
| 106 | 12.04 | O 90% | 0.91 | 0.18 | 1.48 | 0.86 |
| 107 | 14.23 | O 88% | 0.41 | 0.45 | 0.14 | 0.33 |
| 108 | 15.12 | O 90% | 0.24 | 0.80 | −0.10 | 0.31 |
| 109 | 21.43 | O 93% | 0.10 | 0.03 | 0.13 | 0.09 |
| 110 | 21.45 | O 94% | 0.06 | 0.03 | 0.07 | 0.06 |
| 111 | 21.46 | O 94% | 0.05 | 0.02 | 0.07 | 0.05 |
| 112 | 21.54 | O 93% | −0.02 | 0.00 | 0.10 | 0.03 |
| 113 | 21.61 | O 93% | 0.11 | 0.05 | 0.14 | 0.10 |
| 114 | 21.63 | O 95% | 0.10 | 0.00 | 0.08 | 0.06 |
| 115 | 21.71 | O 94% | −0.01 | 0.06 | 0.10 | 0.05 |
| 116 | 21.79 | O 94% | −0.01 | 0.08 | 0.08 | 0.05 |
| 117 | 21.84 | O 91% | 0.10 | 0.00 | 0.15 | 0.09 |
| 118 | 21.92 | O 93% | −0.04 | 0.04 | 0.11 | 0.04 |
| 119 | 21.99 | O 93% | 0.04 | 0.08 | 0.14 | 0.08 |
| 120 | 22.04 | O 93% | 0.03 | 0.05 | 0.13 | 0.07 |
| 121 | 22.24 | O 94% | 0.11 | 0.12 | 0.04 | 0.09 |
| 122 | 22.29 | O 94% | 0.07 | 0.11 | 0.03 | 0.07 |
| 123 | 22.39 | O 94% | 0.07 | 0.08 | 0.05 | 0.07 |
| 124 | 22.47 | O 94% | 0.14 | 0.06 | 0.13 | 0.11 |
| 125 | 22.69 | O 94% | 0.14 | 0.12 | 0.21 | 0.16 |
| 126 | 22.71 | O 93% | 0.10 | 0.16 | 0.11 | 0.12 |
| 127 | 22.85 | O 94% | 0.09 | 0.14 | 0.11 | 0.11 |
| 128 | 22.86 | O 93% | 0.09 | 0.14 | 0.11 | 0.11 |
| 129 | 22.92 | O 93% | 0.05 | 0.18 | 0.03 | 0.09 |
| 130 | 23.05 | O 94% | 0.12 | 0.01 | 0.19 | 0.11 |
| 131 | 23.08 | O 94% | 0.11 | 0.02 | 0.16 | 0.10 |
| 132 | 23.12 | O 91% | 0.03 | 0.21 | 0.08 | 0.11 |
| 133 | 24.30 | N 63% | 0.07 | −0.01 | 0.21 | 0.09 |
| 134 | 24.40 | N 76% | 0.01 | 0.00 | 0.10 | 0.04 |
| 135 | 24.45 | N 76% | 0.07 | 0.06 | −0.01 | 0.04 |
| 136 | 24.59 | N 51% | 0.11 | 0.01 | 0.41 | 0.18 |
| 137 | 24.60 | N 75% | 0.06 | 0.08 | −0.01 | 0.04 |
| 138 | 24.64 | N 77% | −0.01 | 0.02 | 0.02 | 0.01 |
| 139 | 24.80 | N 77% | 0.01 | 0.03 | 0.02 | 0.02 |
| 140 | 24.89 | N 54% | 0.18 | 0.04 | 0.30 | 0.17 |
| 141 | 24.96 | N 65% | 0.08 | 0.04 | 0.17 | 0.10 |
| 142 | 25.00 | N 75% | 0.04 | 0.04 | 0.03 | 0.04 |
| 143 | 25.04 | N 77% | 0.00 | 0.04 | 0.01 | 0.02 |
| 144 | 25.06 | N 76% | −0.02 | 0.03 | 0.01 | 0.01 |
| 145 | 25.10 | N 75% | 0.00 | 0.04 | 0.03 | 0.02 |
| 146 | 29.10 | H 93% | −0.35 | 0.42 | 0.10 | 0.05 |
| 147 | 31.25 | O 91% | 0.19 | 0.04 | 0.30 | 0.17 |
| 148 | 31.50 | O 79% | 0.10 | −0.01 | 0.40 | 0.16 |
| 149 | 32.00 | O 94% | 0.18 | 0.18 | 0.11 | 0.16 |
| 150 | 32.12 | O 97% | 0.00 | 0.05 | 0.02 | 0.02 |
| 151 | 32.33 | O 97% | 0.10 | 0.15 | 0.10 | 0.12 |
| 152 | 32.37 | O 98% | 0.06 | 0.11 | 0.10 | 0.09 |
| 153 | 32.40 | O 99% | 0.08 | 0.09 | 0.06 | 0.08 |
| 154 | 32.42 | O 99% | 0.05 | 0.09 | 0.05 | 0.06 |
| 155 | 32.44 | O 98% | 0.06 | 0.08 | 0.08 | 0.08 |
| 156 | 32.46 | O 98% | 0.06 | 0.06 | 0.08 | 0.07 |
| 157 | 32.52 | O 99% | 0.10 | 0.02 | 0.10 | 0.07 |
| 158 | 32.61 | O 93% | 0.09 | 0.04 | 0.17 | 0.10 |
| 159 | 32.66 | H 72% | 0.12 | −0.11 | 0.38 | 0.13 |
| 160 | 37.06 | H 93% | −0.13 | −0.01 | −0.17 | −0.10 |
| 161 | 39.22 | N 66% | 0.05 | 0.15 | 0.08 | 0.09 |
| 162 | 39.83 | N 68% | 0.11 | 0.02 | 0.12 | 0.08 |
| 163 | 40.05 | N 66% | 0.14 | 0.14 | 0.22 | 0.16 |
| 164 | 40.25 | N 71% | 0.10 | 0.12 | 0.23 | 0.15 |
| 165 | 40.47 | N 70% | 0.06 | 0.00 | 0.19 | 0.08 |
| 166 | 40.89 | N 70% | 0.06 | 0.11 | 0.12 | 0.10 |
| 167 | 41.02 | N 70% | 0.05 | 0.10 | 0.11 | 0.09 |
| 168 | 41.08 | N 70% | 0.06 | 0.14 | 0.06 | 0.09 |
| 169 | 41.21 | N 71% | 0.09 | 0.14 | 0.05 | 0.09 |
| 170 | 41.64 | N 70% | 0.10 | 0.09 | 0.15 | 0.11 |
| 171 | 41.85 | N 70% | 0.06 | 0.10 | 0.05 | 0.07 |
| 172 | 42.08 | N 70% | 0.09 | 0.10 | 0.04 | 0.08 |
| 173 | 43.62 | N 70% | 0.07 | 0.05 | 0.17 | 0.09 |
| 174 | 43.75 | N 70% | 0.10 | 0.11 | 0.12 | 0.11 |
| 175 | 43.96 | N 70% | 0.11 | 0.04 | 0.10 | 0.08 |
| 176 | 44.18 | N 70% | 0.07 | 0.10 | 0.12 | 0.09 |
| 177 | 44.41 | N 70% | 0.04 | 0.10 | 0.10 | 0.08 |
| 178 | 44.59 | N 70% | 0.08 | 0.06 | 0.11 | 0.09 |
| 179 | 44.89 | N 70% | 0.10 | 0.09 | 0.08 | 0.09 |
| 180 | 45.15 | N 70% | 0.07 | 0.09 | 0.10 | 0.09 |
| 181 | 45.35 | N 69% | 0.07 | 0.13 | −0.09 | 0.04 |
| 182 | 45.43 | N 70% | 0.05 | 0.09 | 0.12 | 0.08 |
| 183 | 45.81 | N 70% | 0.02 | 0.07 | 0.15 | 0.08 |
| 184 | 46.44 | N 69% | 0.02 | 0.16 | −0.15 | 0.01 |
| 185 | 97.34 | H 94% | 0.21 | −0.12 | 0.11 | 0.07 |
| 186 | 107.29 | H 94% | −0.03 | 0.08 | −0.25 | −0.06 |

Over the whole mesh, with the branches numbered by frequency at each wave vector:

| Branch | Range (THz) | Mean γ | Its standard deviation | Heat capacity at 300 K (k) | Mostly |
| --- | --- | --- | --- | --- | --- |
| 1 | 0.11i to 0.87 | 1.94 | 2.34 | 0.976 | Hg 57% |
| 2 | 0.21 to 0.98 | 1.36 | 0.47 | 0.999 | Hg 61% |
| 3 | 0.41 to 1.02 | 1.48 | 0.69 | 0.998 | Hg 66% |
| 4 | 0.73 to 1.13 | 1.32 | 0.49 | 0.998 | Hg 67% |
| 5 | 0.92 to 1.20 | 1.07 | 0.51 | 0.998 | Hg 68% |
| 6 | 1.01 to 1.23 | 1.15 | 0.65 | 0.997 | Hg 67% |
| 7 | 1.05 to 1.29 | 1.02 | 0.47 | 0.997 | Hg 63% |
| 8 | 1.20 to 1.35 | 0.96 | 0.40 | 0.996 | Hg 65% |
| 9 | 1.29 to 1.43 | 1.04 | 0.56 | 0.996 | Hg 60% |
| 10 | 1.37 to 1.50 | 0.98 | 0.45 | 0.996 | Hg 59% |
| 11 | 1.45 to 1.64 | 0.90 | 0.53 | 0.995 | O 49% |
| 12 | 1.52 to 1.69 | 1.15 | 0.52 | 0.994 | O 52% |
| 13 | 1.61 to 1.77 | 1.08 | 0.47 | 0.994 | O 58% |
| 14 | 1.70 to 1.84 | 1.13 | 0.55 | 0.993 | O 59% |
| 15 | 1.75 to 1.95 | 1.24 | 0.50 | 0.993 | O 63% |
| 16 | 1.83 to 2.03 | 1.18 | 0.42 | 0.992 | O 64% |
| 17 | 1.95 to 2.11 | 1.00 | 0.39 | 0.991 | O 61% |
| 18 | 2.00 to 2.17 | 1.06 | 0.38 | 0.991 | O 61% |
| 19 | 2.11 to 2.23 | 1.06 | 0.30 | 0.990 | O 59% |
| 20 | 2.14 to 2.29 | 1.08 | 0.35 | 0.989 | O 59% |
| 21 | 2.25 to 2.36 | 1.02 | 0.38 | 0.989 | O 59% |
| 22 | 2.31 to 2.41 | 1.04 | 0.30 | 0.988 | O 60% |
| 23 | 2.36 to 2.48 | 1.07 | 0.34 | 0.988 | O 60% |
| 24 | 2.42 to 2.55 | 1.25 | 0.32 | 0.987 | O 62% |
| 25 | 2.49 to 2.60 | 1.24 | 0.27 | 0.986 | O 62% |
| 26 | 2.55 to 2.68 | 1.48 | 0.38 | 0.986 | O 65% |
| 27 | 2.61 to 2.74 | 1.52 | 0.33 | 0.985 | O 67% |
| 28 | 2.68 to 2.82 | 1.55 | 0.26 | 0.984 | O 67% |
| 29 | 2.73 to 2.86 | 1.63 | 0.34 | 0.983 | O 67% |
| 30 | 2.80 to 2.93 | 1.59 | 0.28 | 0.983 | O 69% |
| 31 | 2.88 to 3.00 | 1.45 | 0.25 | 0.982 | O 69% |
| 32 | 2.92 to 3.08 | 1.48 | 0.24 | 0.981 | O 69% |
| 33 | 2.99 to 3.12 | 1.54 | 0.22 | 0.980 | O 69% |
| 34 | 3.07 to 3.18 | 1.57 | 0.22 | 0.979 | O 69% |
| 35 | 3.13 to 3.23 | 1.53 | 0.20 | 0.979 | O 69% |
| 36 | 3.17 to 3.27 | 1.50 | 0.20 | 0.978 | O 70% |
| 37 | 3.23 to 3.35 | 1.48 | 0.20 | 0.977 | O 71% |
| 38 | 3.29 to 3.42 | 1.43 | 0.24 | 0.976 | O 70% |
| 39 | 3.33 to 3.46 | 1.37 | 0.19 | 0.976 | O 72% |
| 40 | 3.40 to 3.52 | 1.42 | 0.19 | 0.975 | O 73% |
| 41 | 3.47 to 3.56 | 1.40 | 0.16 | 0.974 | O 73% |
| 42 | 3.53 to 3.61 | 1.43 | 0.17 | 0.973 | O 72% |
| 43 | 3.58 to 3.65 | 1.47 | 0.18 | 0.973 | O 74% |
| 44 | 3.63 to 3.71 | 1.39 | 0.15 | 0.972 | O 75% |
| 45 | 3.68 to 3.76 | 1.41 | 0.13 | 0.971 | O 75% |
| 46 | 3.72 to 3.84 | 1.32 | 0.14 | 0.970 | O 76% |
| 47 | 3.75 to 3.87 | 1.43 | 0.15 | 0.970 | O 75% |
| 48 | 3.82 to 3.90 | 1.39 | 0.14 | 0.969 | O 75% |
| 49 | 3.86 to 3.96 | 1.37 | 0.17 | 0.968 | O 74% |
| 50 | 3.92 to 4.01 | 1.37 | 0.14 | 0.967 | O 76% |
| 51 | 3.98 to 4.06 | 1.36 | 0.16 | 0.966 | O 77% |
| 52 | 4.02 to 4.12 | 1.34 | 0.16 | 0.965 | O 76% |
| 53 | 4.07 to 4.18 | 1.36 | 0.14 | 0.965 | O 76% |
| 54 | 4.11 to 4.22 | 1.34 | 0.14 | 0.964 | O 77% |
| 55 | 4.14 to 4.26 | 1.36 | 0.19 | 0.963 | O 79% |
| 56 | 4.22 to 4.32 | 1.38 | 0.19 | 0.962 | O 76% |
| 57 | 4.28 to 4.35 | 1.43 | 0.17 | 0.961 | O 76% |
| 58 | 4.32 to 4.42 | 1.39 | 0.12 | 0.960 | O 74% |
| 59 | 4.36 to 4.47 | 1.39 | 0.14 | 0.959 | O 75% |
| 60 | 4.42 to 4.51 | 1.38 | 0.13 | 0.959 | O 75% |
| 61 | 4.47 to 4.58 | 1.42 | 0.12 | 0.958 | O 74% |
| 62 | 4.54 to 4.65 | 1.41 | 0.12 | 0.956 | O 75% |
| 63 | 4.60 to 4.68 | 1.44 | 0.14 | 0.955 | O 73% |
| 64 | 4.65 to 4.75 | 1.42 | 0.15 | 0.954 | O 74% |
| 65 | 4.69 to 4.80 | 1.39 | 0.14 | 0.953 | O 74% |
| 66 | 4.77 to 4.85 | 1.42 | 0.14 | 0.952 | O 76% |
| 67 | 4.82 to 4.92 | 1.40 | 0.11 | 0.951 | O 75% |
| 68 | 4.86 to 4.96 | 1.39 | 0.15 | 0.950 | O 75% |
| 69 | 4.92 to 5.01 | 1.40 | 0.13 | 0.949 | O 73% |
| 70 | 4.96 to 5.08 | 1.47 | 0.12 | 0.948 | O 70% |
| 71 | 5.01 to 5.12 | 1.45 | 0.11 | 0.947 | O 72% |
| 72 | 5.07 to 5.19 | 1.50 | 0.13 | 0.945 | O 73% |
| 73 | 5.14 to 5.25 | 1.51 | 0.10 | 0.944 | O 69% |
| 74 | 5.22 to 5.30 | 1.49 | 0.09 | 0.943 | O 69% |
| 75 | 5.23 to 5.37 | 1.55 | 0.10 | 0.942 | O 68% |
| 76 | 5.33 to 5.42 | 1.48 | 0.11 | 0.941 | O 68% |
| 77 | 5.38 to 5.52 | 1.52 | 0.09 | 0.939 | O 67% |
| 78 | 5.45 to 5.55 | 1.54 | 0.10 | 0.938 | O 69% |
| 79 | 5.51 to 5.60 | 1.55 | 0.10 | 0.937 | O 69% |
| 80 | 5.57 to 5.65 | 1.50 | 0.10 | 0.935 | O 72% |
| 81 | 5.65 to 5.75 | 1.56 | 0.09 | 0.934 | O 67% |
| 82 | 5.73 to 5.84 | 1.50 | 0.09 | 0.932 | O 70% |
| 83 | 5.82 to 5.98 | 1.52 | 0.10 | 0.929 | O 59% |
| 84 | 5.93 to 6.05 | 1.56 | 0.15 | 0.927 | O 60% |
| 85 | 6.00 to 6.14 | 1.57 | 0.11 | 0.925 | O 55% |
| 86 | 6.11 to 6.24 | 1.61 | 0.10 | 0.923 | O 58% |
| 87 | 6.18 to 6.31 | 1.58 | 0.07 | 0.921 | O 61% |
| 88 | 6.25 to 6.43 | 1.61 | 0.10 | 0.918 | O 56% |
| 89 | 6.37 to 6.53 | 1.50 | 0.09 | 0.916 | O 48% |
| 90 | 6.50 to 6.73 | 1.58 | 0.10 | 0.912 | O 50% |
| 91 | 6.60 to 6.79 | 1.49 | 0.06 | 0.909 | Na 49% |
| 92 | 6.73 to 6.93 | 1.57 | 0.05 | 0.906 | O 47% |
| 93 | 6.88 to 6.98 | 1.71 | 0.07 | 0.904 | O 47% |
| 94 | 6.96 to 7.11 | 1.65 | 0.07 | 0.901 | O 49% |
| 95 | 7.30 to 7.43 | 1.43 | 0.08 | 0.892 | O 70% |
| 96 | 7.46 to 7.63 | 1.64 | 0.07 | 0.887 | Na 52% |
| 97 | 7.56 to 7.73 | 1.65 | 0.09 | 0.884 | O 49% |
| 98 | 7.64 to 7.93 | 1.78 | 0.05 | 0.880 | O 60% |
| 99 | 7.87 to 8.09 | 1.69 | 0.06 | 0.875 | O 71% |
| 100 | 8.41 to 8.52 | 0.51 | 0.08 | 0.860 | O 79% |
| 101 | 8.63 to 8.77 | 0.78 | 0.05 | 0.853 | O 77% |
| 102 | 8.83 to 8.88 | 0.64 | 0.04 | 0.848 | O 79% |
| 103 | 9.00 to 9.09 | 0.32 | 0.06 | 0.842 | O 81% |
| 104 | 9.20 to 9.32 | 0.91 | 0.05 | 0.835 | O 79% |
| 105 | 11.92 to 11.96 | 0.38 | 0.02 | 0.744 | O 89% |
| 106 | 12.04 to 12.06 | 0.83 | 0.02 | 0.741 | O 89% |
| 107 | 14.23 to 14.29 | 0.33 | 0.00 | 0.659 | O 88% |
| 108 | 15.12 to 15.17 | 0.31 | 0.00 | 0.627 | O 90% |
| 109 | 21.42 to 21.43 | 0.08 | 0.00 | 0.407 | O 93% |
| 110 | 21.44 to 21.45 | 0.06 | 0.00 | 0.407 | O 94% |
| 111 | 21.46 to 21.46 | 0.04 | 0.01 | 0.406 | O 94% |
| 112 | 21.54 to 21.55 | 0.03 | 0.00 | 0.404 | O 93% |
| 113 | 21.60 to 21.61 | 0.10 | 0.00 | 0.402 | O 93% |
| 114 | 21.63 to 21.63 | 0.06 | 0.00 | 0.401 | O 95% |
| 115 | 21.70 to 21.71 | 0.05 | 0.00 | 0.399 | O 94% |
| 116 | 21.79 to 21.80 | 0.05 | 0.00 | 0.396 | O 94% |
| 117 | 21.83 to 21.84 | 0.08 | 0.00 | 0.395 | O 91% |
| 118 | 21.92 to 21.93 | 0.04 | 0.00 | 0.392 | O 93% |
| 119 | 21.99 to 22.00 | 0.08 | 0.00 | 0.390 | O 93% |
| 120 | 22.04 to 22.05 | 0.07 | 0.00 | 0.388 | O 93% |
| 121 | 22.24 to 22.25 | 0.10 | 0.01 | 0.382 | O 94% |
| 122 | 22.28 to 22.29 | 0.06 | 0.01 | 0.381 | O 94% |
| 123 | 22.38 to 22.39 | 0.07 | 0.00 | 0.378 | O 94% |
| 124 | 22.47 to 22.47 | 0.11 | 0.00 | 0.375 | O 94% |
| 125 | 22.69 to 22.69 | 0.16 | 0.00 | 0.369 | O 94% |
| 126 | 22.70 to 22.71 | 0.12 | 0.00 | 0.368 | O 93% |
| 127 | 22.84 to 22.85 | 0.11 | 0.00 | 0.364 | O 94% |
| 128 | 22.86 to 22.87 | 0.12 | 0.00 | 0.363 | O 94% |
| 129 | 22.92 to 22.94 | 0.09 | 0.00 | 0.362 | O 94% |
| 130 | 23.05 to 23.06 | 0.11 | 0.00 | 0.358 | O 94% |
| 131 | 23.07 to 23.09 | 0.09 | 0.00 | 0.357 | O 94% |
| 132 | 23.12 to 23.13 | 0.11 | 0.00 | 0.356 | O 91% |
| 133 | 24.30 to 24.33 | 0.09 | 0.00 | 0.322 | N 63% |
| 134 | 24.40 to 24.42 | 0.04 | 0.00 | 0.320 | N 76% |
| 135 | 24.45 to 24.46 | 0.04 | 0.00 | 0.319 | N 76% |
| 136 | 24.58 to 24.59 | 0.17 | 0.01 | 0.315 | N 52% |
| 137 | 24.60 to 24.61 | 0.05 | 0.01 | 0.315 | N 74% |
| 138 | 24.64 to 24.65 | 0.01 | 0.00 | 0.314 | N 77% |
| 139 | 24.80 to 24.80 | 0.02 | 0.00 | 0.309 | N 77% |
| 140 | 24.88 to 24.90 | 0.19 | 0.01 | 0.307 | N 53% |
| 141 | 24.95 to 24.97 | 0.09 | 0.01 | 0.305 | N 65% |
| 142 | 25.00 to 25.01 | 0.03 | 0.00 | 0.304 | N 76% |
| 143 | 25.04 to 25.06 | 0.02 | 0.00 | 0.303 | N 76% |
| 144 | 25.06 to 25.07 | 0.01 | 0.00 | 0.303 | N 76% |
| 145 | 25.09 to 25.11 | 0.02 | 0.00 | 0.302 | N 75% |
| 146 | 29.02 to 29.18 | 0.06 | 0.01 | 0.210 | H 93% |
| 147 | 31.24 to 31.26 | 0.17 | 0.00 | 0.171 | O 91% |
| 148 | 31.50 to 31.53 | 0.16 | 0.00 | 0.167 | O 79% |
| 149 | 31.99 to 32.01 | 0.15 | 0.00 | 0.159 | O 94% |
| 150 | 32.11 to 32.13 | 0.02 | 0.00 | 0.157 | O 97% |
| 151 | 32.31 to 32.33 | 0.12 | 0.00 | 0.154 | O 97% |
| 152 | 32.36 to 32.38 | 0.09 | 0.00 | 0.153 | O 98% |
| 153 | 32.39 to 32.41 | 0.08 | 0.00 | 0.152 | O 99% |
| 154 | 32.41 to 32.43 | 0.06 | 0.00 | 0.152 | O 99% |
| 155 | 32.44 to 32.45 | 0.08 | 0.00 | 0.152 | O 98% |
| 156 | 32.45 to 32.48 | 0.07 | 0.00 | 0.151 | O 98% |
| 157 | 32.52 to 32.55 | 0.07 | 0.00 | 0.150 | O 96% |
| 158 | 32.59 to 32.62 | 0.10 | 0.00 | 0.149 | O 86% |
| 159 | 32.65 to 32.69 | 0.13 | 0.00 | 0.148 | H 62% |
| 160 | 37.06 to 37.10 | −0.10 | 0.00 | 0.094 | H 93% |
| 161 | 39.19 to 39.35 | 0.10 | 0.00 | 0.074 | N 66% |
| 162 | 39.82 to 39.96 | 0.11 | 0.01 | 0.069 | N 68% |
| 163 | 40.05 to 40.34 | 0.13 | 0.02 | 0.067 | N 67% |
| 164 | 40.24 to 40.48 | 0.13 | 0.01 | 0.066 | N 69% |
| 165 | 40.44 to 40.78 | 0.11 | 0.01 | 0.064 | N 70% |
| 166 | 40.68 to 40.93 | 0.10 | 0.01 | 0.062 | N 70% |
| 167 | 40.85 to 41.15 | 0.10 | 0.01 | 0.061 | N 70% |
| 168 | 41.06 to 41.28 | 0.11 | 0.01 | 0.060 | N 70% |
| 169 | 41.25 to 41.50 | 0.10 | 0.01 | 0.059 | N 70% |
| 170 | 41.49 to 41.73 | 0.10 | 0.01 | 0.057 | N 70% |
| 171 | 41.74 to 42.09 | 0.06 | 0.01 | 0.055 | N 70% |
| 172 | 42.04 to 42.23 | 0.07 | 0.01 | 0.054 | N 70% |
| 173 | 43.61 to 43.86 | 0.10 | 0.01 | 0.045 | N 70% |
| 174 | 43.76 to 44.03 | 0.10 | 0.01 | 0.044 | N 70% |
| 175 | 43.97 to 44.20 | 0.09 | 0.01 | 0.043 | N 70% |
| 176 | 44.18 to 44.36 | 0.10 | 0.01 | 0.042 | N 70% |
| 177 | 44.34 to 44.58 | 0.09 | 0.01 | 0.041 | N 70% |
| 178 | 44.50 to 44.69 | 0.10 | 0.01 | 0.041 | N 70% |
| 179 | 44.74 to 45.22 | 0.08 | 0.01 | 0.039 | N 70% |
| 180 | 45.03 to 45.38 | 0.08 | 0.02 | 0.038 | N 70% |
| 181 | 45.27 to 45.69 | 0.08 | 0.02 | 0.037 | N 70% |
| 182 | 45.40 to 45.85 | 0.05 | 0.02 | 0.036 | N 70% |
| 183 | 45.76 to 46.20 | 0.05 | 0.02 | 0.035 | N 69% |
| 184 | 46.21 to 46.44 | 0.01 | 0.00 | 0.033 | N 69% |
| 185 | 97.34 to 97.51 | 0.07 | 0.00 | 0.000 | H 94% |
| 186 | 107.29 to 107.34 | −0.06 | 0.00 | 0.000 | H 94% |

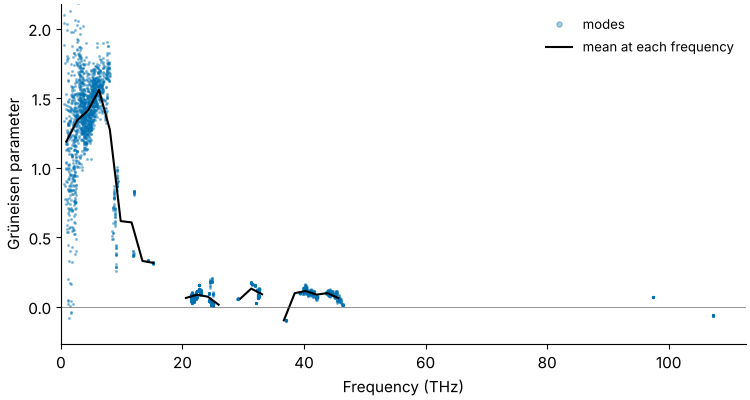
The volume Grüneisen parameters of 2,500 modes of S2 picked at random from the mesh, of which 13 lie outside the plot. A positive one softens as the crystal swells. Modes with a negative one hold 0.3% of the heat capacity at 300 K.

#### Expansion to first order

Warming at a fixed cell builds up a thermal pressure, positive in compression, whose slope with temperature is Σ c·γᵢ/V over the modes, where c is a mode's heat capacity. Letting the cell yield turns that into α = S·Σ c·γ/V. At 300 K, Cv = 1.9169 k per atom and V = 12.254 Å³ per atom, so Cv/V = 2.1598 MPa/K.

| Direction | γ, weighted by heat capacity | Thermal pressure's slope (MPa/K) | α (10⁻⁶/K) |
| --- | --- | --- | --- |
| xx | 1.382 | 2.984 | 85.29 |
| yy | 1.121 | 2.422 | 24.97 |
| zz | 0.980 | 2.116 | −2.40 |
| yz | −0.086 | −0.185 | −26.20 |
| xz | 0.081 | 0.174 | 33.47 |
| xy | −0.003 | −0.007 | −4.50 |

The first three add up to a volume coefficient of 107.9×10⁻⁶/K, and the shears are engineering strains. The tensor's principal values are −10.0, 29.1, 88.7×10⁻⁶/K. Zero-point motion alone swells the static cell by 1.46% in volume. The heat capacity at constant pressure adds T·V·α·C·α, which is 0.0854 k per atom at 300 K.

| T (K) | γ = αBV/Cv | α along a (10⁻⁶/K) | along b | along c | α volume | Volume over the static one (%) | Cp (J/(K mol of atoms)) |
| --- | --- | --- | --- | --- | --- | --- | --- |
| 30 | 1.507 | 28.41 | 0.49 | −7.94 | 21.22 | 1.481 | 2.568 |
| 40 | 1.491 | 38.93 | 2.50 | −9.31 | 32.46 | 1.508 | 3.975 |
| 50 | 1.485 | 47.55 | 5.12 | −9.71 | 43.36 | 1.546 | 5.341 |
| 75 | 1.474 | 62.27 | 11.43 | −8.89 | 65.31 | 1.684 | 8.138 |
| 100 | 1.463 | 70.69 | 15.91 | −7.56 | 79.57 | 1.866 | 10.040 |
| 125 | 1.447 | 75.71 | 18.84 | −6.45 | 88.64 | 2.077 | 11.358 |
| 150 | 1.426 | 78.88 | 20.76 | −5.59 | 94.60 | 2.307 | 12.358 |
| 200 | 1.367 | 82.44 | 23.02 | −4.40 | 101.61 | 2.799 | 13.960 |
| 250 | 1.298 | 84.25 | 24.23 | −3.59 | 105.46 | 3.318 | 15.361 |
| 300 | 1.232 | 85.29 | 24.97 | −2.97 | 107.85 | 3.852 | 16.648 |
| 350 | 1.174 | 85.94 | 25.46 | −2.49 | 109.48 | 4.395 | 17.824 |

Under 30 K the mesh is too coarse for the few modes that count. By 400 K the strain from warming has passed 1.7% in the mean or 3% in one direction, and a theory of first order gives no value.

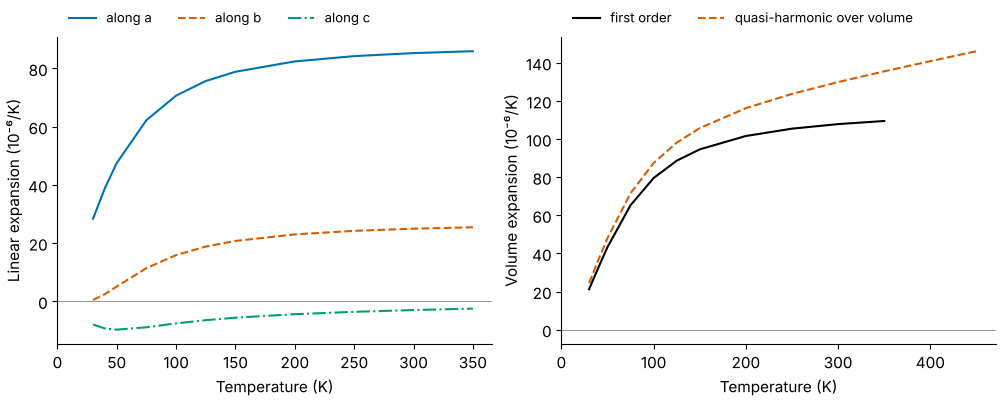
The coefficients of thermal expansion of S2, along the conventional cell's axes to first order (left) and of its volume (right). The first-order curves end before the strain from warming passes 1.7% in the mean or 3% in one direction. The quasi-harmonic curve ends where its least free energy leaves the volumes in the fit, or at 1,000 K.

#### The quasi-harmonic approximation over volume

At each of these volumes the cell's shape and the atoms were relaxed in the static potential, and the phonons were calculated again. Energies are in meV per atom, the static one being measured from the static minimum.

| Change (%) | Volume (Å³/atom) | Static energy | Static pressure (GPa) | Lowest mode (THz) | Mean (THz) | Phonons' free energy at 0 K | 300 K | 600 K | 900 K | In the fit |
| --- | --- | --- | --- | --- | --- | --- | --- | --- | --- | --- |
| −3.5 | 11.825 | 1.25 | 0.973 | 0.04 | 16.649 | 103.28 | 67.06 | −22.58 | −144.74 | yes |
| −2.0 | 12.009 | 0.39 | 0.526 | 0.07i | 16.575 | 102.82 | 65.90 | −24.72 | −147.90 | yes |
| −1.0 | 12.131 | 0.10 | 0.255 | 0.08i | 16.531 | 102.55 | 65.23 | −25.96 | −149.73 | yes |
| 0.0 | 12.254 | 0.00 | 0.000 | 0.10i | 16.490 | 102.29 | 64.64 | −27.06 | −151.34 | yes |
| 1.0 | 12.376 | 0.08 | −0.210 | 0.12i | 16.444 | 102.01 | 63.76 | −28.71 | −153.79 | yes |
| 2.0 | 12.499 | 0.32 | −0.414 | 0.13i | 16.405 | 101.77 | 63.13 | −29.90 | −155.53 | yes |
| 3.5 | 12.683 | 0.95 | −0.681 | 0.15i | 16.351 | 101.43 | 62.21 | −31.61 | −158.07 | yes |
| 5.0 | 12.866 | 1.87 | −0.916 | 0.19i | 16.298 | 101.10 | 61.28 | −33.36 | −160.64 | yes |
| 7.0 | 13.111 | 3.47 | −1.173 | 0.25i | 16.232 | 100.70 | 60.04 | −35.70 | −164.12 | yes |
| 9.5 | 13.418 | 5.98 | −1.433 | 0.34i | 16.153 | 100.21 | 58.41 | −38.80 | −168.70 | no |

Modes that are imaginary or under 0.1 THz are left out of the sums, and take their entropy with them. So the fit uses the longest run of volumes round the static one in which a real lowest mode keeps a third of its frequency, the share that is left out changes by under 0.05%, the cell relaxed, and the results lie on smooth curves.

The static energy is fitted by a third-order Birch–Murnaghan curve, which gives the calculated pressures within 0.02 GPa, and the phonons' free energy by a parabola, which misses it at 300 K by at most 0.111 meV per atom. Their sum F is least at the equilibrium volume. There B = V·∂²F/∂V², α = (∂s/∂V)/B with s the entropy, and Cp = Cv + T·V·B·α².

| T (K) | Volume (Å³/atom) | B (GPa) | α volume (10⁻⁶/K) | The same to first order | Cp (J/(K mol of atoms)) |
| --- | --- | --- | --- | --- | --- |
| 0 | 12.4424 | 21.9 | 0.0 | 0.0 | 0.000 |
| 50 | 12.4550 | 21.7 | 48.1 | 43.4 | 5.489 |
| 75 | 12.4736 | 21.4 | 71.6 | 65.3 | 8.291 |
| 100 | 12.4987 | 21.1 | 87.4 | 79.6 | 10.175 |
| 125 | 12.5280 | 20.7 | 98.1 | 88.6 | 11.472 |
| 150 | 12.5598 | 20.3 | 105.8 | 94.6 | 12.455 |
| 200 | 12.6299 | 19.6 | 116.2 | 101.6 | 14.035 |
| 250 | 12.7062 | 18.8 | 123.7 | 105.5 | 15.428 |
| 300 | 12.7869 | 18.0 | 129.9 | 107.9 | 16.719 |
| 350 | 12.8721 | 17.3 | 135.5 | 109.5 | 17.907 |
| 400 | 12.9612 | 16.5 | 140.9 | none | 18.986 |
| 450 | 13.0548 | 15.8 | 146.1 | none | 19.957 |

By 500 K the least free energy has left the volumes in the fit, and no value is given.

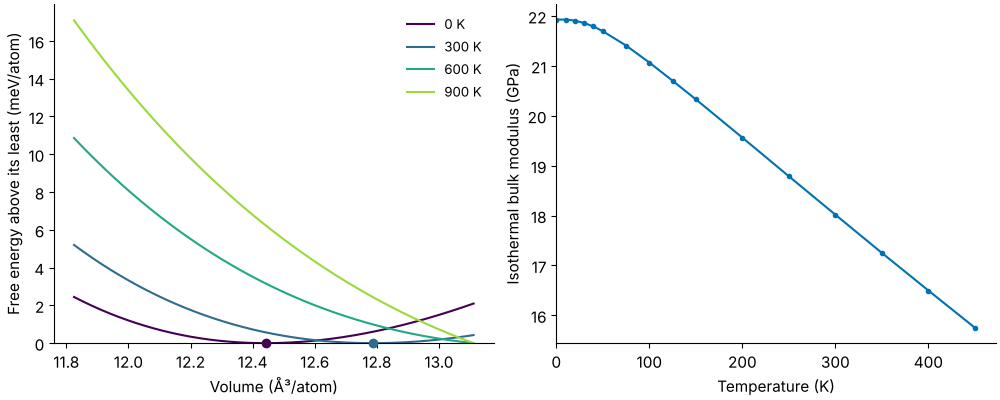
The fitted quasi-harmonic free energy of S2 against volume, each curve measured from its own lowest value, with a dot on each minimum that lies inside the range (left). The bulk modulus is the curvature at the minimum (right).

#### Error bars

The first-order calculation was repeated with a supercell of 248 atoms, a mesh of 6×6×4 and strains of ±1.0%. Its lowest mode is 0.56i THz. At 300 K the two runs give the following.

| Run | α along a (10⁻⁶/K) | along b | along c | α volume | γ = αBV/Cv | Static B (GPa) | Cp (J/(K mol of atoms)) | Entropy (J/(K mol of atoms)) |
| --- | --- | --- | --- | --- | --- | --- | --- | --- |
| Main | 85.29 | 24.97 | −2.97 | 107.85 | 1.23 | 24.67 | 16.65 | 22.70 |
| Repeated | 80.64 | 28.93 | 1.78 | 111.55 | 1.23 | 23.78 | 16.56 | 22.60 |

The fit over volume was repeated without an outer volume.

| Fit | B (GPa) | α volume (10⁻⁶/K) |
| --- | --- | --- |
| All volumes | 18.02 | 129.91 |
| Without the smallest | 17.90 | 130.94 |
| Without the largest | 18.25 | 126.51 |

The potential was tested against r²SCAN+rVV10 in a cell of 62 atoms of S2, at rest and with every atom moved at random by about 0.06 Å along each axis, one way and then the opposite way. The part of the forces that changes sign is harmonic, and the part that keeps its sign is anharmonic.

| Part | DFT's rms force (eV/Å) | The potential's over DFT's, by least squares | Rms miss |
| --- | --- | --- | --- |
| Harmonic | 3.2393 | 0.98 | 3% |
| Anharmonic | 1.4543 | 0.95 | 6% |

Scaling each set of constants to match DFT gives a further row. The expansion goes as the cubic constants over the square of the harmonic ones, γ as their plain ratio, B as the harmonic ones, and the entropy as −1.5R times their logarithm.

| Value | Source | Arithmetic | Change |
| --- | --- | --- | --- |
| Volume expansion, first order (10⁻⁶/K) | supercell, mesh and strain | 111.55 − 107.85 | 3.70 |
| Volume expansion, first order (10⁻⁶/K) | the two theories | 129.91 − 107.85 | 22.06 |
| Volume expansion, first order (10⁻⁶/K) | the overall force ratio to DFT | 107.85 × (0.98²/0.95 − 1) | 1.18 |
| Volume expansion, quasi-harmonic over volume (10⁻⁶/K) | the two theories | 107.85 − 129.91 | −22.06 |
| Volume expansion, quasi-harmonic over volume (10⁻⁶/K) | the fit's range | 126.51 − 129.91 | −3.40 |
| Volume expansion, quasi-harmonic over volume (10⁻⁶/K) | the overall force ratio to DFT | 129.91 × (0.98²/0.95 − 1) | 1.42 |
| Grüneisen parameter, αBV/Cv | supercell, mesh and strain | 1.23 − 1.23 | 0.00 |
| Grüneisen parameter, αBV/Cv | the two theories | 22.06 × 0.0114, which is BV/Cv in 10⁶ K | 0.25 |
| Grüneisen parameter, αBV/Cv | the overall force ratio to DFT | 1.23 × (0.98/0.95 − 1) | 0.04 |
| Cp (J/(K mol of atoms)) | supercell, mesh and strain | 16.56 − 16.65 | −0.09 |
| Cp (J/(K mol of atoms)) | the expansion's bar | 2 × 22.40/127.79 × 0.71, which is Cp − Cv; 127.79 is the sum of the principal expansions without their signs | 0.25 |
| Vibrational entropy (J/(K mol of atoms)) | supercell, mesh and strain | 22.60 − 22.70 | −0.10 |
| Vibrational entropy (J/(K mol of atoms)) | the overall force ratio to DFT | 1.5R × ln 0.98 | −0.25 |
| Static bulk modulus (GPa) | supercell, mesh and strain | 23.78 − 24.67 | −0.89 |
| Static bulk modulus (GPa) | the overall force ratio to DFT | 24.67 × (1/0.98 − 1) | 0.50 |
| Bulk modulus, quasi-harmonic over volume (GPa) | the fit's range | 18.25 − 18.02 | 0.23 |
| Bulk modulus, quasi-harmonic over volume (GPa) | the overall force ratio to DFT | 18.02 × (1/0.98 − 1) | 0.37 |

A value's bar is the root of the sum of the squares of its changes, and at least one in the last place that is printed.

### The polymorph's values

| At 300 K | Value | Error bar | The bar covers |
| --- | --- | --- | --- |
| Volume expansion, first order (10⁻⁶/K) | 107.9 | ±22.4 | supercell, mesh and strain; the two theories; the overall force ratio to DFT |
| Volume expansion, quasi-harmonic over volume (10⁻⁶/K) | 129.9 | ±22.4 | the two theories; the fit's range; the overall force ratio to DFT |
| Grüneisen parameter, αBV/Cv | 1.23 | ±0.25 | supercell, mesh and strain; the two theories; the overall force ratio to DFT |
| Cp (J/(K mol of atoms)) | 16.65 | ±0.27 | supercell, mesh and strain; the expansion's bar |
| Vibrational entropy (J/(K mol of atoms)) | 22.70 | ±0.27 | supercell, mesh and strain; the overall force ratio to DFT |
| Static bulk modulus (GPa) | 24.7 | ±1.0 | supercell, mesh and strain; the overall force ratio to DFT |
| Bulk modulus, quasi-harmonic over volume (GPa) | 18.0 | ±0.4 | the fit's range; the overall force ratio to DFT |
| Cp (J/(g K)) | 0.601 | ±0.010 | supercell, mesh and strain; the expansion's bar |
| Debye temperature of the hot limit, from the mean square frequency (K) | 1464 | not calculated | nothing |

The linear expansion of S2 at 300 K, to first order and in 10⁻⁶/K, is:

| Run | Along a | Along b | Along c | Least principal value | Middle | Greatest |
| --- | --- | --- | --- | --- | --- | --- |
| Main | 85.3 | 25.0 | −3.0 | −10.0 | 29.1 | 88.7 |
| Repeated with other settings | 80.6 | 28.9 | 1.8 | 0.9 | 29.1 | 81.6 |

As a test, six supercells were drawn from the harmonic phonons' own distribution of displacements, with zero-point motion. This is the rms force that the harmonic constants miss in them, as a share of the whole, at the first of 100, 300 and 600 K where it passes 40%. A large share need not shift an element's mean frequency much.

| T (K) | All atoms of S2 | H | N | O | Na | Hg |
| --- | --- | --- | --- | --- | --- | --- |
| 100 | 26% | 46% | 22% | 29% | 31% | 24% |
| 300 | 41% | 45% | 26% | 48% | 78% | 49% |

No bar covers anharmonicity beyond the quasi-harmonic level or the functional's error. The test against DFT enters only as overall ratios of the forces in a fixed cell, and strains nothing, so the potential's error can be far over these bars, most of all in the bulk modulus. With the force constants interpolated between the supercell's own wave vectors, S2 has imaginary modes down to 0.21i THz, which are left out of any sum that meets them. At q = (0, 0, 1/5) in the conventional cell's reciprocal axes, interpolation gives 0.21i THz, and a supercell that holds that wave vector gives 0.29 THz. So that mode is an artefact of the interpolation. In S2 41% of the rms force at 300 K isn't harmonic, so its values at that temperature and above are rough. For H in S2 46% of the rms force isn't harmonic at 100 K, so that element's motion is rough from there. No separate long-range electric term is added to the phonons, so the splitting of longitudinal from transverse optical modes is missing at Γ and rough near it. Values above room temperature assume that the phase survives.

## Inelastic neutron scattering of polymorph S2

The phonons here are calculated in the learned interatomic potential that was used for the structure search.

A neutron that creates a phonon loses that phonon's energy, so the scattering at each momentum transfer Q maps the spectrum. For one mode of angular frequency ω and eigenvector e, the strength is |Σ b·exp(−Q·U·Q/2)·(Q·e)/√m|²·(n + 1)·ħ/(2ω). Σ runs over the primitive cell's N atoms, b is the natural element's coherent scattering length in pymatgen's table, U the atom's mean square displacement, m its mass and n the mode's occupation. The dynamical matrix is taken at Q with the atoms' positions in its phases, so e already holds the phase factor through which the atoms interfere. S(Q, E) is the sum of the strengths in an energy bin, averaged over the directions of Q, and divided by N and by the bin's width. Modes under 0.1 THz are left out.

### Polymorph S2

The phonons are the learned potential's, from a supercell of 496 atoms. In each of 40 shells of Q, 0.25 1/Å thick, 100 vectors were drawn at random. The table gives S(Q, E) in thousandths of fm² per meV and atom, averaged over ranges of Q in 1/Å. Empty rows are skipped. Below the optical modes the scattering comes from few of the vectors, and is the least sure. Warming fills the low modes, but its thermal factor also weakens every one-phonon line, so the warm spectrum can lie under the cold one at high energies.

| Energy (meV) | 20 K, Q 0 to 2 | 20 K, Q 2 to 4 | 20 K, Q 4 to 6 | 20 K, Q 6 to 8 | 20 K, Q 8 to 10 | 300 K, Q 2 to 10 |
| --- | --- | --- | --- | --- | --- | --- |
| 0.0 to 2.6 | 8.9 | 41.0 | 139.3 | 263.0 | 312.5 | 699.4 |
| 2.6 to 5.2 | 12.0 | 84.4 | 241.7 | 451.3 | 572.5 | 718.1 |
| 5.2 to 7.8 | 11.9 | 78.0 | 214.6 | 393.1 | 498.8 | 425.4 |
| 7.8 to 10.4 | 14.8 | 77.9 | 206.5 | 373.0 | 457.9 | 305.4 |
| 10.4 to 13.0 | 14.7 | 67.2 | 181.3 | 330.2 | 406.7 | 220.7 |
| 13.0 to 15.6 | 13.8 | 66.3 | 166.4 | 309.3 | 366.6 | 173.6 |
| 15.6 to 18.2 | 12.4 | 60.1 | 148.0 | 267.0 | 332.0 | 133.3 |
| 18.2 to 20.7 | 8.8 | 44.7 | 113.7 | 195.9 | 252.3 | 91.1 |
| 20.7 to 23.3 | 7.6 | 33.4 | 87.9 | 154.8 | 194.0 | 66.4 |
| 23.3 to 25.9 | 4.3 | 17.4 | 49.3 | 84.1 | 106.8 | 35.0 |
| 25.9 to 28.5 | 2.8 | 10.5 | 30.4 | 53.7 | 67.4 | 21.2 |
| 28.5 to 31.1 | 1.8 | 6.0 | 17.6 | 31.0 | 38.8 | 11.8 |
| 31.1 to 33.7 | 1.8 | 7.6 | 21.6 | 33.8 | 43.7 | 14.3 |
| 33.7 to 36.3 | 1.0 | 4.2 | 13.5 | 23.3 | 28.2 | 8.2 |
| 36.3 to 38.9 | 1.2 | 6.8 | 20.9 | 32.4 | 40.4 | 12.5 |
| 46.7 to 49.3 | 0.0 | 0.0 | 0.0 | 0.1 | 0.1 | 0.0 |
| 49.3 to 51.9 | 0.4 | 3.4 | 10.2 | 14.2 | 20.8 | 6.3 |
| 57.1 to 59.7 | 0.1 | 1.2 | 4.2 | 7.1 | 9.0 | 2.4 |
| 62.2 to 64.8 | 0.1 | 1.1 | 3.7 | 6.0 | 8.9 | 2.3 |
| 88.2 to 90.8 | 1.1 | 5.3 | 29.3 | 43.3 | 50.1 | 10.1 |
| 90.8 to 93.4 | 0.7 | 3.0 | 17.0 | 24.9 | 30.2 | 6.5 |
| 93.4 to 96.0 | 0.9 | 4.1 | 22.0 | 33.5 | 39.1 | 8.5 |
| 98.6 to 101.2 | 0.4 | 5.6 | 16.3 | 25.3 | 37.3 | 8.3 |
| 101.2 to 103.7 | 1.6 | 18.4 | 50.8 | 78.3 | 111.6 | 26.0 |
| 103.7 to 106.3 | 0.1 | 1.8 | 5.3 | 8.5 | 12.3 | 2.7 |
| 119.3 to 121.9 | 0.7 | 3.6 | 7.3 | 10.0 | 9.2 | 3.6 |
| 127.1 to 129.7 | 0.2 | 0.7 | 2.0 | 3.6 | 4.0 | 0.9 |
| 129.7 to 132.3 | 0.2 | 1.1 | 2.5 | 4.1 | 4.8 | 1.3 |
| 132.3 to 134.9 | 1.8 | 5.4 | 18.3 | 26.9 | 35.1 | 7.5 |
| 134.9 to 137.5 | 0.5 | 2.4 | 5.2 | 7.2 | 7.0 | 2.4 |
| 153.0 to 155.6 | 0.6 | 3.1 | 6.3 | 8.0 | 9.1 | 3.2 |
| 160.8 to 163.4 | 0.1 | 1.7 | 2.6 | 5.2 | 8.0 | 1.6 |
| 163.4 to 166.0 | 0.2 | 2.4 | 3.6 | 6.8 | 12.1 | 2.4 |
| 166.0 to 168.6 | 0.3 | 4.7 | 7.4 | 13.7 | 24.5 | 4.8 |
| 168.6 to 171.2 | 0.4 | 5.6 | 8.8 | 16.3 | 29.0 | 5.8 |
| 171.2 to 173.8 | 0.3 | 4.0 | 5.7 | 11.4 | 19.1 | 3.9 |
| 173.8 to 176.4 | 0.1 | 1.8 | 2.6 | 4.9 | 9.0 | 1.8 |
| 179.0 to 181.6 | 0.2 | 2.7 | 3.8 | 7.3 | 12.7 | 2.6 |
| 181.6 to 184.2 | 0.4 | 5.2 | 8.2 | 14.9 | 27.0 | 5.1 |
| 184.2 to 186.7 | 0.2 | 3.5 | 5.2 | 9.6 | 16.5 | 3.3 |
| 186.7 to 189.3 | 0.3 | 4.1 | 6.3 | 11.1 | 20.1 | 3.8 |
| 189.3 to 191.9 | 0.2 | 3.1 | 4.8 | 8.1 | 15.8 | 2.9 |
| 191.9 to 194.5 | 0.0 | 0.2 | 0.3 | 0.4 | 0.9 | 0.2 |
| 402.0 to 404.6 | 0.2 | 1.0 | 2.3 | 3.9 | 3.7 | 1.2 |
| 443.5 to 446.1 | 0.2 | 0.9 | 2.0 | 3.4 | 3.4 | 1.1 |

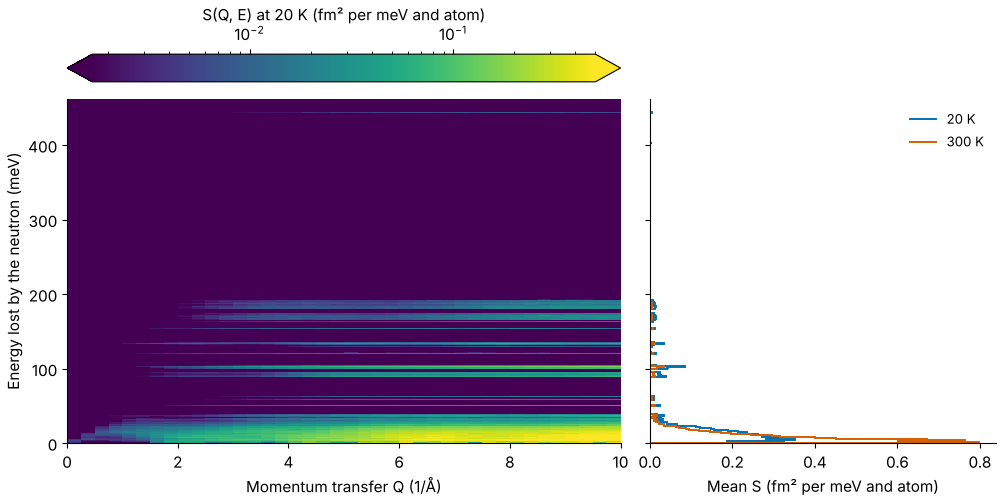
The coherent one-phonon scattering by a powder of S2 at 20 K (left, on a logarithmic scale), and its mean over Q from 2 to 10 1/Å at two temperatures (right). The speckle comes from sampling 100 vectors in each shell of Q.

These are the peaks of the mean spectrum at 20 K. A peak is a bin, 1.30 meV wide, that stands over three combined standard errors above the dip between it and any higher one. The search starts after the first bin that lies wholly above 0.1 THz, and at most the ten highest are listed.

| Energy (meV) | THz | S (fm² per meV and atom) | Standard error of S over ten batches of directions |
| --- | --- | --- | --- |
| 4.5 | 1.10 | 0.3508 | ±0.0040 |
| 7.1 | 1.72 | 0.3110 | ±0.0023 |
| 14.9 | 3.61 | 0.2345 | ±0.0025 |
| 31.8 | 7.68 | 0.0315 | ±0.0005 |
| 37.0 | 8.94 | 0.0338 | ±0.0004 |
| 49.9 | 12.07 | 0.0243 | ±0.0002 |
| 88.8 | 21.48 | 0.0381 | ±0.0004 |
| 95.3 | 23.05 | 0.0248 | ±0.0002 |
| 103.1 | 24.93 | 0.0851 | ±0.0006 |
| 134.2 | 32.46 | 0.0338 | ±0.0002 |

### Limits

As a test, six supercells were drawn from the harmonic phonons' own distribution of displacements, with zero-point motion. This is the rms force that the harmonic constants miss in them, as a share of the whole, at the first of 100, 300 and 600 K where it passes 40%. A large share need not shift an element's mean frequency much.

| T (K) | All atoms of S2 | H | N | O | Na | Hg |
| --- | --- | --- | --- | --- | --- | --- |
| 100 | 26% | 46% | 22% | 29% | 31% | 24% |
| 300 | 41% | 45% | 26% | 48% | 78% | 49% |

The bars cover the sampling alone. Incoherent scattering, absorption, scattering by several phonons and the modes' widths are left out, as is which Q and E an instrument can reach. With the force constants interpolated between the supercell's own wave vectors, S2 has imaginary modes down to 0.21i THz, which are left out of any sum that meets them. At q = (0, 0, 1/5) in the conventional cell's reciprocal axes, interpolation gives 0.21i THz, and a supercell that holds that wave vector gives 0.29 THz. So that mode is an artefact of the interpolation. In S2 41% of the rms force at 300 K isn't harmonic, so its values at that temperature and above are rough. For H in S2 46% of the rms force isn't harmonic at 100 K, so that element's motion is rough from there. No separate long-range electric term is added to the phonons, so the splitting of longitudinal from transverse optical modes is missing at Γ and rough near it. Neutrons are strongly absorbed by natural Hg, and that absorption is left out. Ordinary hydrogen scatters mostly incoherently, so a measured spectrum would follow its own motion instead.

## Local structure and the atoms' vibrations of polymorph S2

The phonons here are calculated in the learned interatomic potential that was used for the structure search.

Total scattering and X-ray absorption fine structure see distances between atoms, blurred by vibration. Neighbours tend to move together, so the blur is less than their separate motions would give. For two atoms joined by the unit vector d, the mean square relative displacement is σ² = d·U₁·d + d·U₂·d − 2⟨(d·u₁)(d·u₂)⟩, where U is an atom's own mean square displacement and the last term is summed over all the phonons with their phases.

### Polymorph S2

The phonons are the learned potential's, from a supercell of 496 atoms and a mesh of 8×8×4 wave vectors. Distances are those of its static structure, with no thermal expansion.

#### Near contacts

Each row is a set of contacts that symmetry makes equal, in the first shell of its two elements. Two elements are listed if their shortest distance is within 1.25 times the larger of their nearest-neighbour distances. A shell ends at the widest gap in their distances that begins within 1.35 times the shortest. σ² is in Å². The last column is the share of the two atoms' separate motion at 300 K that their moving together removes.

| Pair | Length (Å) | In the primitive cell | σ² at 20 K | σ² at 100 K | σ² at 200 K | σ² at 300 K | σ² at 450 K | σ² at 600 K | Correlation |
| --- | --- | --- | --- | --- | --- | --- | --- | --- | --- |
| H–O | 0.975 | 1 | 0.0050 | 0.0050 | 0.0050 | 0.0050 | 0.0050 | 0.0050 | 88% |
| H–O | 0.992 | 1 | 0.0055 | 0.0055 | 0.0055 | 0.0055 | 0.0056 | 0.0056 | 89% |
| Na–H | 2.688 | 1 | 0.0221 | 0.0238 | 0.0281 | 0.0336 | 0.0429 | 0.0531 | 46% |
| Na–H | 2.785 | 1 | 0.0248 | 0.0267 | 0.0321 | 0.0389 | 0.0507 | 0.0634 | 46% |
| Hg–H | 2.433 | 1 | 0.0125 | 0.0128 | 0.0135 | 0.0143 | 0.0160 | 0.0180 | 70% |
| Hg–H | 2.529 | 1 | 0.0138 | 0.0145 | 0.0158 | 0.0173 | 0.0202 | 0.0235 | 66% |
| Hg–H | 2.545 | 1 | 0.0135 | 0.0138 | 0.0146 | 0.0157 | 0.0179 | 0.0206 | 73% |
| Hg–H | 2.595 | 1 | 0.0151 | 0.0155 | 0.0164 | 0.0178 | 0.0207 | 0.0241 | 63% |
| N–O | 1.217 | 1 | 0.0016 | 0.0016 | 0.0016 | 0.0016 | 0.0016 | 0.0017 | 97% |
| N–O | 1.226 | 1 | 0.0016 | 0.0016 | 0.0016 | 0.0016 | 0.0017 | 0.0018 | 97% |
| N–O | 1.230 | 1 | 0.0016 | 0.0016 | 0.0016 | 0.0016 | 0.0017 | 0.0018 | 96% |
| N–O | 1.230 | 1 | 0.0016 | 0.0016 | 0.0016 | 0.0016 | 0.0017 | 0.0018 | 97% |
| N–O | 1.231 | 1 | 0.0016 | 0.0016 | 0.0016 | 0.0016 | 0.0017 | 0.0018 | 96% |
| N–O | 1.233 | 1 | 0.0016 | 0.0016 | 0.0016 | 0.0016 | 0.0017 | 0.0018 | 97% |
| N–O | 1.234 | 1 | 0.0016 | 0.0016 | 0.0016 | 0.0016 | 0.0017 | 0.0018 | 96% |
| N–O | 1.234 | 1 | 0.0016 | 0.0016 | 0.0016 | 0.0016 | 0.0017 | 0.0018 | 96% |
| N–O | 1.235 | 1 | 0.0016 | 0.0016 | 0.0016 | 0.0017 | 0.0017 | 0.0018 | 96% |
| N–O | 1.235 | 1 | 0.0017 | 0.0017 | 0.0017 | 0.0017 | 0.0018 | 0.0019 | 96% |
| N–O | 1.236 | 1 | 0.0016 | 0.0016 | 0.0016 | 0.0016 | 0.0017 | 0.0018 | 96% |
| N–O | 1.236 | 1 | 0.0016 | 0.0016 | 0.0016 | 0.0016 | 0.0017 | 0.0018 | 97% |
| N–O | 1.237 | 1 | 0.0016 | 0.0016 | 0.0016 | 0.0017 | 0.0017 | 0.0018 | 96% |
| N–O | 1.238 | 1 | 0.0016 | 0.0016 | 0.0016 | 0.0017 | 0.0017 | 0.0018 | 96% |
| N–O | 1.238 | 1 | 0.0016 | 0.0016 | 0.0017 | 0.0017 | 0.0017 | 0.0018 | 97% |
| N–O | 1.238 | 1 | 0.0017 | 0.0017 | 0.0017 | 0.0017 | 0.0018 | 0.0019 | 96% |
| N–O | 1.248 | 1 | 0.0017 | 0.0017 | 0.0017 | 0.0017 | 0.0018 | 0.0019 | 96% |
| N–O | 1.251 | 1 | 0.0017 | 0.0017 | 0.0018 | 0.0018 | 0.0019 | 0.0021 | 96% |
| N–O | 1.252 | 1 | 0.0017 | 0.0017 | 0.0018 | 0.0018 | 0.0019 | 0.0020 | 97% |
| N–O | 1.253 | 1 | 0.0017 | 0.0017 | 0.0017 | 0.0018 | 0.0018 | 0.0020 | 96% |
| N–O | 1.256 | 1 | 0.0017 | 0.0017 | 0.0017 | 0.0018 | 0.0018 | 0.0020 | 96% |
| N–O | 1.256 | 1 | 0.0017 | 0.0017 | 0.0017 | 0.0018 | 0.0018 | 0.0020 | 96% |
| N–O | 1.257 | 1 | 0.0017 | 0.0017 | 0.0018 | 0.0018 | 0.0019 | 0.0020 | 95% |
| N–O | 1.257 | 1 | 0.0018 | 0.0018 | 0.0018 | 0.0019 | 0.0020 | 0.0022 | 96% |
| N–O | 1.258 | 1 | 0.0018 | 0.0018 | 0.0018 | 0.0019 | 0.0020 | 0.0022 | 96% |
| N–O | 1.259 | 1 | 0.0017 | 0.0018 | 0.0018 | 0.0018 | 0.0019 | 0.0020 | 95% |
| N–O | 1.261 | 1 | 0.0018 | 0.0018 | 0.0018 | 0.0019 | 0.0020 | 0.0021 | 96% |
| N–O | 1.261 | 1 | 0.0018 | 0.0018 | 0.0018 | 0.0018 | 0.0019 | 0.0020 | 96% |
| N–O | 1.262 | 1 | 0.0018 | 0.0018 | 0.0018 | 0.0019 | 0.0020 | 0.0021 | 96% |
| N–O | 1.263 | 1 | 0.0018 | 0.0018 | 0.0018 | 0.0019 | 0.0020 | 0.0022 | 96% |
| N–O | 1.265 | 1 | 0.0018 | 0.0018 | 0.0018 | 0.0019 | 0.0020 | 0.0021 | 96% |
| N–O | 1.274 | 1 | 0.0018 | 0.0019 | 0.0019 | 0.0020 | 0.0021 | 0.0023 | 95% |
| N–O | 1.277 | 1 | 0.0018 | 0.0019 | 0.0019 | 0.0019 | 0.0020 | 0.0022 | 95% |
| N–O | 1.285 | 1 | 0.0019 | 0.0019 | 0.0020 | 0.0020 | 0.0022 | 0.0024 | 96% |
| N–O | 1.295 | 1 | 0.0019 | 0.0019 | 0.0020 | 0.0020 | 0.0021 | 0.0023 | 94% |
| N–O | 1.297 | 1 | 0.0020 | 0.0020 | 0.0020 | 0.0021 | 0.0022 | 0.0024 | 96% |
| Na–N | 2.849 | 1 | 0.0057 | 0.0067 | 0.0098 | 0.0134 | 0.0192 | 0.0250 | 67% |
| Na–N | 2.853 | 1 | 0.0057 | 0.0068 | 0.0100 | 0.0137 | 0.0196 | 0.0256 | 69% |
| Na–N | 2.894 | 1 | 0.0073 | 0.0106 | 0.0174 | 0.0248 | 0.0362 | 0.0477 | 57% |
| Na–N | 2.906 | 1 | 0.0069 | 0.0092 | 0.0146 | 0.0206 | 0.0299 | 0.0393 | 59% |
| Na–N | 2.948 | 1 | 0.0070 | 0.0102 | 0.0167 | 0.0237 | 0.0345 | 0.0455 | 55% |
| Na–N | 2.955 | 1 | 0.0071 | 0.0110 | 0.0183 | 0.0262 | 0.0383 | 0.0506 | 53% |
| Na–N | 3.003 | 1 | 0.0066 | 0.0087 | 0.0136 | 0.0190 | 0.0276 | 0.0362 | 63% |
| Na–N | 3.007 | 1 | 0.0070 | 0.0094 | 0.0149 | 0.0210 | 0.0305 | 0.0402 | 61% |
| Na–N | 3.019 | 1 | 0.0063 | 0.0087 | 0.0136 | 0.0191 | 0.0276 | 0.0363 | 63% |
| Na–N | 3.022 | 1 | 0.0073 | 0.0104 | 0.0169 | 0.0241 | 0.0351 | 0.0463 | 61% |
| Na–N | 3.026 | 1 | 0.0064 | 0.0089 | 0.0139 | 0.0196 | 0.0285 | 0.0374 | 63% |
| Na–N | 3.084 | 1 | 0.0070 | 0.0101 | 0.0164 | 0.0233 | 0.0340 | 0.0449 | 57% |
| Na–N | 3.153 | 1 | 0.0071 | 0.0096 | 0.0151 | 0.0212 | 0.0308 | 0.0405 | 51% |
| Na–N | 3.158 | 1 | 0.0066 | 0.0092 | 0.0146 | 0.0206 | 0.0298 | 0.0393 | 57% |
| Na–N | 3.171 | 1 | 0.0070 | 0.0093 | 0.0145 | 0.0204 | 0.0295 | 0.0388 | 52% |
| Na–N | 3.177 | 1 | 0.0067 | 0.0093 | 0.0149 | 0.0210 | 0.0305 | 0.0402 | 55% |
| Na–N | 3.186 | 1 | 0.0067 | 0.0095 | 0.0153 | 0.0216 | 0.0315 | 0.0414 | 57% |
| Na–N | 3.230 | 1 | 0.0065 | 0.0089 | 0.0140 | 0.0197 | 0.0285 | 0.0375 | 61% |
| Na–N | 3.246 | 1 | 0.0080 | 0.0119 | 0.0199 | 0.0286 | 0.0419 | 0.0554 | 47% |
| Na–N | 3.265 | 1 | 0.0081 | 0.0120 | 0.0200 | 0.0287 | 0.0421 | 0.0556 | 41% |
| Na–N | 3.270 | 1 | 0.0063 | 0.0083 | 0.0127 | 0.0177 | 0.0256 | 0.0336 | 57% |
| Na–N | 3.311 | 1 | 0.0064 | 0.0083 | 0.0128 | 0.0179 | 0.0258 | 0.0339 | 58% |
| Na–N | 3.343 | 1 | 0.0062 | 0.0081 | 0.0125 | 0.0174 | 0.0252 | 0.0330 | 56% |
| Na–N | 3.369 | 1 | 0.0061 | 0.0081 | 0.0125 | 0.0174 | 0.0252 | 0.0331 | 56% |
| Na–N | 3.373 | 1 | 0.0081 | 0.0121 | 0.0201 | 0.0288 | 0.0421 | 0.0556 | 47% |
| Na–N | 3.389 | 1 | 0.0086 | 0.0133 | 0.0224 | 0.0322 | 0.0473 | 0.0625 | 38% |
| Na–N | 3.403 | 1 | 0.0082 | 0.0132 | 0.0224 | 0.0322 | 0.0473 | 0.0626 | 46% |
| Na–N | 3.455 | 1 | 0.0069 | 0.0097 | 0.0156 | 0.0221 | 0.0322 | 0.0425 | 57% |
| Na–N | 3.464 | 1 | 0.0083 | 0.0131 | 0.0222 | 0.0319 | 0.0469 | 0.0620 | 43% |
| Na–N | 3.487 | 1 | 0.0076 | 0.0112 | 0.0185 | 0.0265 | 0.0388 | 0.0512 | 55% |
| Na–N | 3.532 | 1 | 0.0087 | 0.0134 | 0.0228 | 0.0328 | 0.0481 | 0.0637 | 38% |
| Na–N | 3.540 | 1 | 0.0079 | 0.0117 | 0.0194 | 0.0278 | 0.0407 | 0.0538 | 38% |
| Na–O | 2.321 | 1 | 0.0065 | 0.0076 | 0.0109 | 0.0150 | 0.0214 | 0.0280 | 65% |
| Na–O | 2.324 | 1 | 0.0064 | 0.0075 | 0.0108 | 0.0148 | 0.0212 | 0.0278 | 63% |
| Na–O | 2.328 | 1 | 0.0062 | 0.0071 | 0.0100 | 0.0135 | 0.0193 | 0.0252 | 70% |
| Na–O | 2.330 | 1 | 0.0065 | 0.0074 | 0.0104 | 0.0141 | 0.0201 | 0.0263 | 67% |
| Na–O | 2.341 | 1 | 0.0068 | 0.0083 | 0.0125 | 0.0174 | 0.0250 | 0.0329 | 69% |
| Na–O | 2.341 | 1 | 0.0063 | 0.0072 | 0.0102 | 0.0138 | 0.0197 | 0.0257 | 70% |
| Na–O | 2.342 | 1 | 0.0062 | 0.0071 | 0.0098 | 0.0133 | 0.0189 | 0.0247 | 71% |
| Na–O | 2.345 | 1 | 0.0061 | 0.0069 | 0.0097 | 0.0130 | 0.0185 | 0.0241 | 71% |
| Na–O | 2.350 | 1 | 0.0068 | 0.0080 | 0.0115 | 0.0158 | 0.0227 | 0.0297 | 67% |
| Na–O | 2.368 | 1 | 0.0065 | 0.0076 | 0.0108 | 0.0147 | 0.0210 | 0.0274 | 73% |
| Na–O | 2.374 | 1 | 0.0069 | 0.0080 | 0.0115 | 0.0157 | 0.0225 | 0.0294 | 74% |
| Na–O | 2.388 | 1 | 0.0068 | 0.0080 | 0.0116 | 0.0158 | 0.0227 | 0.0297 | 71% |
| Na–O | 2.396 | 1 | 0.0078 | 0.0104 | 0.0166 | 0.0235 | 0.0343 | 0.0452 | 64% |
| Na–O | 2.410 | 1 | 0.0087 | 0.0104 | 0.0158 | 0.0221 | 0.0320 | 0.0421 | 60% |
| Na–O | 2.414 | 1 | 0.0068 | 0.0083 | 0.0122 | 0.0167 | 0.0240 | 0.0315 | 64% |
| Na–O | 2.423 | 1 | 0.0077 | 0.0094 | 0.0142 | 0.0198 | 0.0286 | 0.0376 | 74% |
| Na–O | 2.426 | 1 | 0.0089 | 0.0107 | 0.0163 | 0.0228 | 0.0331 | 0.0436 | 58% |
| Na–O | 2.426 | 1 | 0.0081 | 0.0106 | 0.0165 | 0.0232 | 0.0336 | 0.0443 | 69% |
| Na–O | 2.427 | 1 | 0.0079 | 0.0098 | 0.0150 | 0.0210 | 0.0304 | 0.0400 | 62% |
| Na–O | 2.431 | 1 | 0.0072 | 0.0089 | 0.0131 | 0.0181 | 0.0260 | 0.0341 | 60% |
| Na–O | 2.446 | 1 | 0.0078 | 0.0096 | 0.0145 | 0.0202 | 0.0293 | 0.0385 | 64% |
| Na–O | 2.446 | 1 | 0.0075 | 0.0095 | 0.0143 | 0.0200 | 0.0289 | 0.0380 | 59% |
| Na–O | 2.449 | 1 | 0.0080 | 0.0098 | 0.0149 | 0.0208 | 0.0301 | 0.0396 | 58% |
| Na–O | 2.460 | 1 | 0.0087 | 0.0119 | 0.0193 | 0.0274 | 0.0401 | 0.0529 | 58% |
| Na–O | 2.467 | 1 | 0.0087 | 0.0123 | 0.0200 | 0.0285 | 0.0417 | 0.0551 | 51% |
| Na–O | 2.469 | 1 | 0.0082 | 0.0103 | 0.0159 | 0.0224 | 0.0324 | 0.0427 | 58% |
| Na–O | 2.474 | 1 | 0.0084 | 0.0109 | 0.0172 | 0.0242 | 0.0353 | 0.0465 | 57% |
| Na–O | 2.489 | 1 | 0.0089 | 0.0116 | 0.0184 | 0.0261 | 0.0381 | 0.0502 | 53% |
| Na–O | 2.498 | 1 | 0.0089 | 0.0117 | 0.0187 | 0.0266 | 0.0388 | 0.0512 | 51% |
| Na–O | 2.504 | 1 | 0.0087 | 0.0113 | 0.0179 | 0.0253 | 0.0368 | 0.0485 | 53% |
| Na–O | 2.508 | 1 | 0.0087 | 0.0113 | 0.0176 | 0.0248 | 0.0361 | 0.0476 | 51% |
| Na–O | 2.527 | 1 | 0.0093 | 0.0137 | 0.0229 | 0.0329 | 0.0482 | 0.0638 | 38% |
| Na–O | 2.530 | 1 | 0.0092 | 0.0124 | 0.0199 | 0.0282 | 0.0412 | 0.0545 | 53% |
| Na–O | 2.538 | 1 | 0.0109 | 0.0160 | 0.0268 | 0.0386 | 0.0568 | 0.0751 | 37% |
| Na–O | 2.550 | 1 | 0.0112 | 0.0167 | 0.0282 | 0.0407 | 0.0599 | 0.0793 | 30% |
| Na–O | 2.571 | 1 | 0.0108 | 0.0165 | 0.0281 | 0.0406 | 0.0599 | 0.0793 | 33% |
| Na–O | 2.621 | 1 | 0.0117 | 0.0201 | 0.0352 | 0.0512 | 0.0758 | 0.1005 | 25% |
| Na–O | 2.639 | 1 | 0.0090 | 0.0134 | 0.0223 | 0.0319 | 0.0467 | 0.0617 | 48% |
| Na–O | 2.641 | 1 | 0.0154 | 0.0316 | 0.0581 | 0.0855 | 0.1272 | 0.1691 | 0% |
| Na–O | 2.676 | 1 | 0.0139 | 0.0255 | 0.0459 | 0.0673 | 0.0998 | 0.1325 | 30% |
| Na–O | 2.697 | 1 | 0.0141 | 0.0276 | 0.0500 | 0.0734 | 0.1090 | 0.1448 | 26% |
| Na–O | 2.759 | 1 | 0.0098 | 0.0155 | 0.0263 | 0.0380 | 0.0559 | 0.0740 | 38% |
| Na–O | 2.830 | 1 | 0.0097 | 0.0168 | 0.0291 | 0.0421 | 0.0620 | 0.0822 | 30% |
| Na–O | 2.834 | 1 | 0.0133 | 0.0255 | 0.0461 | 0.0675 | 0.1001 | 0.1330 | 9% |
| Na–O | 2.843 | 1 | 0.0098 | 0.0168 | 0.0290 | 0.0419 | 0.0618 | 0.0819 | 30% |
| Hg–O | 2.082 | 1 | 0.0024 | 0.0026 | 0.0030 | 0.0037 | 0.0049 | 0.0062 | 90% |
| Hg–O | 2.100 | 1 | 0.0025 | 0.0027 | 0.0032 | 0.0039 | 0.0051 | 0.0065 | 91% |
| Hg–O | 2.117 | 1 | 0.0026 | 0.0028 | 0.0035 | 0.0044 | 0.0060 | 0.0077 | 90% |
| Hg–O | 2.165 | 1 | 0.0029 | 0.0034 | 0.0046 | 0.0061 | 0.0085 | 0.0110 | 87% |
| Hg–O | 2.169 | 1 | 0.0030 | 0.0037 | 0.0049 | 0.0065 | 0.0091 | 0.0118 | 84% |
| Hg–O | 2.181 | 1 | 0.0030 | 0.0034 | 0.0043 | 0.0055 | 0.0076 | 0.0098 | 86% |
| Hg–O | 2.188 | 1 | 0.0030 | 0.0037 | 0.0053 | 0.0071 | 0.0099 | 0.0129 | 84% |
| Hg–O | 2.227 | 1 | 0.0032 | 0.0041 | 0.0060 | 0.0082 | 0.0117 | 0.0153 | 82% |

Where a shell is narrow, a measurement sees its thermal σ² and the static variance of its lengths added together. By kind, and split at any gap of over 0.2 Å, these are:

| Pair | Contacts in the primitive cell | Mean length (Å) | Static variance (Å²) | Thermal σ² at 20 K (Å²) | At 300 K | Range of lengths (Å) | Range of σ² at 300 K |
| --- | --- | --- | --- | --- | --- | --- | --- |
| H–O | 2 | 0.984 | 0.0001 | 0.0052 | 0.0053 | 0.975 to 0.992 | 0.0050 to 0.0055 |
| Na–H | 2 | 2.737 | 0.0024 | 0.0235 | 0.0363 | 2.688 to 2.785 | 0.0336 to 0.0389 |
| Hg–H | 4 | 2.526 | 0.0034 | 0.0137 | 0.0163 | 2.433 to 2.595 | 0.0143 to 0.0178 |
| N–O | 36 | 1.250 | 0.0004 | 0.0017 | 0.0018 | 1.217 to 1.297 | 0.0016 to 0.0021 |
| Na–N | 32 | 3.190 | 0.0424 | 0.0071 | 0.0230 | 2.849 to 3.540 | 0.0134 to 0.0328 |
| Na–O | 45 | 2.488 | 0.0198 | 0.0087 | 0.0287 | 2.321 to 2.843 | 0.0130 to 0.0855 |
| Hg–O | 8 | 2.154 | 0.0021 | 0.0028 | 0.0057 | 2.082 to 2.227 | 0.0037 to 0.0082 |

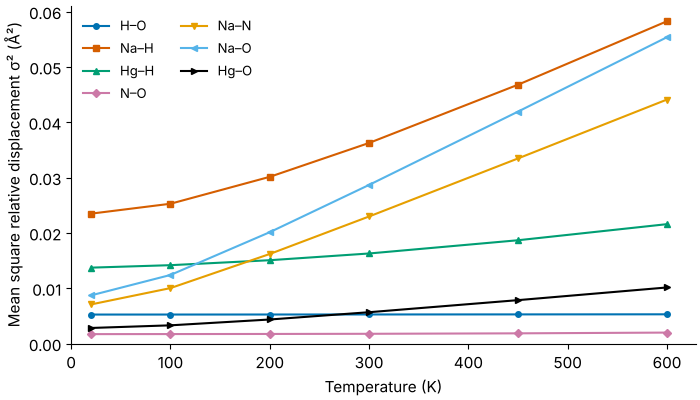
The mean σ² of each kind of near contact in S2. A stiff bond has a small value that rises slowly.

#### Pair distribution

Every pair within 13.5 Å adds a Gaussian of variance σ² at its distance. With ρᵢⱼ(r) the pairs of two elements per Å and per atom, each counted from both of its atoms, ρ the atoms per Å³ and w an element's weight, G(r) = Σ wᵢ·wⱼ·ρᵢⱼ(r)/(⟨w⟩²·r) − 4πr·ρ. Here ρ = 1/12.254. For X-rays w is taken as the atomic number, and for neutrons it is the natural element's scattering length in pymatgen's table. That length is negative for H, whose pairs with the other elements give negative peaks. At 300 K, in 1/Å²:

| r (Å) | X-rays | neutrons |
| --- | --- | --- |
| 1.20 | 0.47 | 5.06 |
| 1.30 | 0.15 | 4.14 |
| 1.40 | −1.41 | −1.36 |
| 1.50 | −1.54 | −1.55 |
| 1.60 | −1.64 | −1.68 |
| 1.70 | −1.74 | −1.79 |
| 1.80 | −1.84 | −1.89 |
| 1.90 | −1.93 | −1.97 |
| 2.00 | −1.51 | −1.81 |
| 2.10 | 0.83 | 0.39 |
| 2.20 | 1.34 | 1.52 |
| 2.30 | −0.49 | −1.28 |
| 2.40 | −0.26 | −1.35 |
| 2.50 | 0.13 | −1.29 |
| 2.60 | 0.04 | −1.24 |
| 2.70 | −0.39 | −1.13 |
| 2.80 | −0.47 | −0.66 |
| 2.90 | 0.10 | 0.28 |
| 3.00 | 0.40 | 0.96 |
| 3.10 | 0.21 | 1.21 |
| 3.20 | −0.10 | 1.24 |
| 3.30 | −0.21 | 1.17 |
| 3.40 | 0.35 | 0.96 |
| 3.50 | 1.44 | 0.58 |
| 3.60 | 1.24 | 0.09 |
| 3.70 | −0.22 | −0.29 |
| 3.80 | −1.05 | −0.39 |
| 3.90 | −1.15 | −0.33 |
| 4.00 | −0.86 | −0.14 |
| 4.10 | −0.36 | 0.15 |
| 4.20 | −0.15 | 0.29 |
| 4.30 | −0.18 | 0.29 |
| 4.40 | −0.21 | 0.26 |
| 4.50 | 0.00 | 0.34 |
| 4.60 | 0.42 | 0.47 |
| 4.70 | 0.78 | 0.56 |
| 4.80 | 0.87 | 0.54 |
| 4.90 | 0.59 | 0.41 |
| 5.00 | 0.03 | 0.18 |
| 5.10 | −0.53 | −0.05 |
| 5.20 | −0.91 | −0.24 |
| 5.30 | −1.08 | −0.38 |
| 5.40 | −1.05 | −0.46 |
| 5.50 | −0.82 | −0.48 |
| 5.60 | −0.52 | −0.47 |
| 5.70 | −0.32 | −0.47 |
| 5.80 | −0.36 | −0.49 |
| 5.90 | −0.48 | −0.46 |
| 6.00 | −0.44 | −0.37 |
| 6.10 | −0.19 | −0.24 |
| 6.20 | 0.04 | −0.18 |
| 6.30 | −0.01 | −0.21 |
| 6.40 | −0.29 | −0.27 |
| 6.50 | −0.59 | −0.28 |
| 6.60 | −0.74 | −0.25 |
| 6.70 | −0.66 | −0.21 |
| 6.80 | −0.35 | −0.17 |
| 6.90 | 0.11 | −0.09 |
| 7.00 | 0.57 | 0.06 |
| 7.10 | 0.86 | 0.26 |
| 7.20 | 0.87 | 0.44 |
| 7.30 | 0.58 | 0.49 |
| 7.40 | 0.11 | 0.40 |
| 7.50 | −0.30 | 0.28 |
| 7.60 | −0.35 | 0.28 |
| 7.70 | 0.10 | 0.43 |
| 7.80 | 0.90 | 0.68 |
| 7.90 | 1.65 | 0.89 |
| 8.00 | 1.97 | 0.98 |

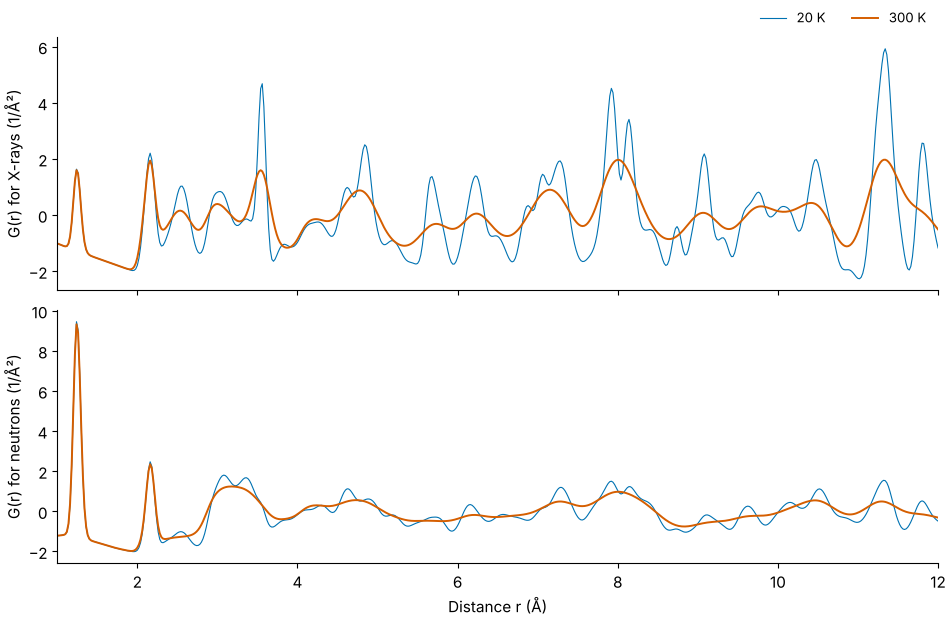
The reduced pair distribution function of S2 at 20 and 300 K, weighted for X-rays and for neutrons. The peaks' widths come from harmonic vibration alone, with no instrument's blur.

#### Kinetic energies and isotopes

An atom's kinetic energy K is half of its share of every mode's energy, and its mean force constant is its mass times its mean square angular frequency. K exceeds the classical 3kT/2 by an amount that, when hot, goes as the force constant over the mass, so among one element's sites the stiffest draws the heavy isotopes most. Modes too soft to count elsewhere are given their classical energy here. For a nominal isotope one unit heavier than the element's mean mass m, whether or not it has one, ln β = (K/kT − 3/2)/(m + 1), to first order in the mass. For the first site below at 300 K that is (164.239/25.852 − 1.5)/(1.01 + 1) = 2416.85×10⁻³. Between two phases at equilibrium the difference of their 1000 ln β is the vibrational part of the fractionation, per thousand. In the heaviest elements the nucleus's size matters more.

| Element | Atoms | Nearest neighbour (Å) | K at 20 K (meV) | K at 300 K | K at 600 K | Force constant (N/m) | 1000 ln β at 300 K | At 600 K |
| --- | --- | --- | --- | --- | --- | --- | --- | --- |
| H | 1 | 0.975 | 161.945 | 164.239 | 177.828 | 274 | 2416.85 | 965.81 |
| H | 1 | 0.992 | 161.481 | 163.136 | 174.396 | 243 | 2395.61 | 932.76 |
| N | 1 | 1.238 | 88.331 | 95.926 | 115.216 | 969 | 147.30 | 48.54 |
| N | 1 | 1.233 | 88.206 | 95.575 | 114.900 | 960 | 146.40 | 48.13 |
| N | 1 | 1.237 | 88.464 | 95.954 | 115.271 | 972 | 147.38 | 48.61 |
| N | 1 | 1.235 | 88.080 | 95.480 | 114.811 | 957 | 146.15 | 48.01 |
| N | 1 | 1.231 | 87.754 | 95.409 | 114.826 | 959 | 145.97 | 48.03 |
| N | 1 | 1.236 | 88.424 | 96.010 | 115.291 | 972 | 147.52 | 48.63 |
| N | 1 | 1.217 | 86.955 | 94.631 | 114.275 | 945 | 143.96 | 47.32 |
| N | 1 | 1.226 | 87.860 | 95.332 | 114.848 | 963 | 145.77 | 48.06 |
| N | 1 | 1.230 | 87.714 | 95.324 | 114.767 | 957 | 145.75 | 47.96 |
| N | 1 | 1.236 | 88.138 | 95.463 | 114.844 | 959 | 146.11 | 48.06 |
| N | 1 | 1.234 | 88.635 | 96.151 | 115.412 | 977 | 147.88 | 48.79 |
| N | 1 | 1.230 | 88.020 | 95.356 | 114.804 | 959 | 145.83 | 48.00 |
| O | 1 | 1.253 | 44.452 | 61.158 | 91.258 | 384 | 50.93 | 15.59 |
| O | 1 | 1.297 | 44.625 | 60.164 | 90.213 | 346 | 48.66 | 14.40 |
| O | 1 | 1.265 | 43.951 | 60.685 | 90.855 | 370 | 49.85 | 15.13 |
| O | 1 | 1.234 | 44.672 | 61.707 | 91.830 | 406 | 52.18 | 16.24 |
| O | 1 | 1.238 | 44.928 | 61.433 | 91.518 | 394 | 51.55 | 15.89 |
| O | 1 | 1.234 | 44.718 | 62.149 | 92.132 | 414 | 53.18 | 16.58 |
| O | 1 | 1.231 | 42.831 | 61.487 | 91.788 | 406 | 51.67 | 16.19 |
| O | 1 | 1.285 | 44.816 | 60.454 | 90.472 | 355 | 49.33 | 14.70 |
| O | 1 | 1.233 | 43.811 | 61.610 | 91.820 | 406 | 51.96 | 16.23 |
| O | 1 | 1.256 | 42.668 | 60.290 | 90.725 | 369 | 48.95 | 14.98 |
| O | 1 | 1.263 | 43.113 | 59.901 | 90.333 | 355 | 48.07 | 14.54 |
| O | 1 | 1.277 | 43.328 | 59.794 | 90.185 | 349 | 47.82 | 14.37 |
| O | 1 | 1.238 | 42.929 | 61.281 | 91.575 | 398 | 51.21 | 15.95 |
| O | 1 | 1.251 | 45.484 | 61.516 | 91.446 | 389 | 51.74 | 15.80 |
| O | 1 | 1.238 | 44.158 | 61.632 | 91.754 | 402 | 52.00 | 16.15 |
| O | 1 | 1.252 | 43.198 | 60.417 | 90.776 | 370 | 49.24 | 15.04 |
| O | 1 | 1.295 | 45.520 | 60.761 | 90.601 | 358 | 50.02 | 14.84 |
| O | 1 | 1.217 | 43.637 | 62.159 | 92.346 | 425 | 53.20 | 16.83 |
| O | 1 | 1.236 | 45.342 | 62.216 | 92.113 | 413 | 53.33 | 16.56 |
| O | 1 | 1.230 | 43.231 | 61.531 | 91.814 | 407 | 51.78 | 16.22 |
| O | 1 | 1.235 | 44.944 | 61.602 | 91.672 | 399 | 51.94 | 16.06 |
| O | 1 | 1.259 | 42.952 | 60.081 | 90.535 | 363 | 48.48 | 14.77 |
| O | 1 | 1.236 | 44.055 | 61.763 | 91.865 | 406 | 52.30 | 16.28 |
| O | 1 | 1.262 | 43.657 | 60.669 | 90.887 | 372 | 49.81 | 15.17 |
| O | 1 | 1.230 | 45.848 | 62.574 | 92.408 | 423 | 54.15 | 16.90 |
| O | 1 | 1.258 | 42.111 | 60.114 | 90.593 | 365 | 48.55 | 14.83 |
| O | 1 | 1.248 | 43.492 | 60.625 | 90.983 | 378 | 49.71 | 15.28 |
| O | 1 | 1.261 | 42.349 | 59.982 | 90.484 | 361 | 48.25 | 14.71 |
| O | 1 | 1.226 | 45.174 | 62.286 | 92.255 | 419 | 53.49 | 16.72 |
| O | 1 | 1.257 | 42.591 | 60.274 | 90.687 | 367 | 48.91 | 14.94 |
| O | 1 | 1.256 | 44.489 | 61.369 | 91.374 | 387 | 51.41 | 15.72 |
| O | 1 | 1.274 | 44.849 | 60.714 | 90.728 | 364 | 49.92 | 14.99 |
| O | 1 | 0.975 | 40.687 | 55.605 | 88.526 | 393 | 38.29 | 12.48 |
| O | 1 | 0.992 | 41.537 | 55.976 | 88.547 | 370 | 39.13 | 12.50 |
| O | 1 | 1.235 | 43.549 | 61.448 | 91.690 | 402 | 51.59 | 16.08 |
| O | 1 | 1.257 | 44.069 | 60.833 | 91.012 | 376 | 50.19 | 15.31 |
| O | 1 | 1.237 | 44.857 | 62.031 | 92.004 | 410 | 52.91 | 16.44 |
| O | 1 | 1.261 | 46.091 | 61.507 | 91.307 | 382 | 51.72 | 15.64 |
| Na | 1 | 2.368 | 15.534 | 41.156 | 78.768 | 45 | 3.83 | 0.98 |
| Na | 1 | 2.321 | 16.980 | 41.512 | 78.949 | 51 | 4.41 | 1.12 |
| Na | 1 | 2.388 | 15.310 | 41.038 | 78.707 | 42 | 3.64 | 0.93 |
| Na | 1 | 2.341 | 15.147 | 40.994 | 78.685 | 41 | 3.57 | 0.91 |
| Na | 1 | 2.328 | 15.048 | 40.918 | 78.645 | 40 | 3.45 | 0.88 |
| Na | 1 | 2.324 | 16.960 | 41.534 | 78.962 | 52 | 4.44 | 1.13 |
| Hg | 1 | 2.169 | 7.462 | 39.621 | 77.993 | 141 | 0.16 | 0.04 |
| Hg | 1 | 2.100 | 7.450 | 39.719 | 78.047 | 159 | 0.18 | 0.05 |
| Hg | 1 | 2.181 | 7.379 | 39.565 | 77.963 | 132 | 0.15 | 0.04 |
| Hg | 1 | 2.082 | 7.775 | 39.833 | 78.109 | 180 | 0.20 | 0.05 |

### Limits

As a test, six supercells were drawn from the harmonic phonons' own distribution of displacements, with zero-point motion. This is the rms force that the harmonic constants miss in them, as a share of the whole, at the first of 100, 300 and 600 K where it passes 40%. A large share need not shift an element's mean frequency much.

| T (K) | All atoms of S2 | H | N | O | Na | Hg |
| --- | --- | --- | --- | --- | --- | --- |
| 100 | 26% | 46% | 22% | 29% | 31% | 24% |
| 300 | 41% | 45% | 26% | 48% | 78% | 49% |

The motion is harmonic, so the peaks are symmetric. These values have no error bar of their own. With the force constants interpolated between the supercell's own wave vectors, S2 has imaginary modes down to 0.21i THz, which are left out of any sum that meets them. At q = (0, 0, 1/5) in the conventional cell's reciprocal axes, interpolation gives 0.21i THz, and a supercell that holds that wave vector gives 0.29 THz. So that mode is an artefact of the interpolation. In S2 41% of the rms force at 300 K isn't harmonic, so its values at that temperature and above are rough. For H in S2 46% of the rms force isn't harmonic at 100 K, so that element's motion is rough from there. No separate long-range electric term is added to the phonons, so the splitting of longitudinal from transverse optical modes is missing at Γ and rough near it. The Na–O shell has no clear end, as the next distance after 2.843 Å is 3.033 Å. A shell ends at the widest gap in its distances that begins within 1.35 times the shortest. For loose contacts a small change of structure can move that end far, so their counts and means can't be compared between polymorphs. The Na–H contacts stop at 2.785 Å, and the next is at 3.835 Å. The Hg–H contacts stop at 2.595 Å, and the next is at 4.638 Å. Neutrons are strongly absorbed by natural Hg, and that absorption is left out. Hydrogen's ln β is rough, since it is first order in a mass that doubles.

Further known sources of error: the form of the fit or interpolation.

## Carrier masses of Na3Hg2HN6O19 (S2)

The bands are VASP's, in r²SCAN, with a Hubbard U where the polymorph has one.

The values are those of state S2, which stands for the polymorph.

### The bands

The cell, in Å, is the one relaxed in r²SCAN+rVV10, with 62 atoms. Tensors below are in its Cartesian frame, directions in square brackets are the nearest short multiples of its vectors, within 8°, and k-points are fractions of its reciprocal vectors.

```
    7.8477     0.0034    -0.0029
   -0.0163     8.0844     0.0117
   -0.3029    -0.0832    11.7871
```

The density was found in r²SCAN without spin–orbit coupling, in VASP, with plane waves to 500 eV on a 4×3×3 mesh. rVV10, which serves the forces, is left out.

VASP printed these iterations, with the energy, its change and the residuals:

```
       N       E                     dE             d eps       ncg     rms          rms(c)
DAV:   1    -0.606580174078E+03   -0.60658E+03   -0.93842E+00 12225   0.185E+01    0.368E+00
DAV:   2    -0.606437868746E+03    0.14231E+00   -0.84755E-01 15915   0.479E+00    0.196E+00
DAV:   3    -0.606444991770E+03   -0.71230E-02   -0.15316E-01 15675   0.144E+00    0.105E+00
DAV:   4    -0.606444923221E+03    0.68548E-04   -0.32148E-02 15510   0.843E-01    0.462E-01
DAV:   5    -0.606442221464E+03    0.27018E-02   -0.52670E-03 14610   0.375E-01    0.102E-01
DAV:   6    -0.606442304924E+03   -0.83460E-04   -0.17747E-03 14910   0.157E-01    0.429E-02
DAV:   7    -0.606442308832E+03   -0.39082E-05   -0.77963E-05  7410   0.457E-02
   1 F= -.60644231E+03 E0= -.60644231E+03  d E =-.361953E-28
```

Transport needs the bands' slopes within a few kT of each edge, which a uniform mesh smooths over where a valley is narrow. So the levels were found on a 6×6×4 mesh. No band bends sharply enough near an edge to need a finer spacing there. The mesh has 76 distinct k-points. 14 valence and 11 conduction bands come within 1.2 eV of the edges, and BoltzTraP2 fitted each by a Fourier series that reaches 90 Å in real space. The density, the levels and the fit took 1982 s on 60 CPUs (Intel Xeon).

These are the levels in eV that VASP returned at those k-points, beginning with the nearest to either edge. V1 is the highest valence level and C1 the lowest conduction level.

| k | V3 | V2 | V1 | C1 | C2 | C3 |
| --- | --- | --- | --- | --- | --- | --- |
| (0, 0, 0) | 0.7295 | 0.7386 | 0.8432 | 3.7756 | 3.8952 | 4.1958 |
| (0.333, 0.333, −0.25) | 0.7156 | 0.7525 | 0.8529 | 3.8197 | 3.8915 | 4.2293 |
| (0.333, 0.333, 0.5) | 0.7190 | 0.7544 | 0.8522 | 3.8466 | 3.9067 | 4.2057 |
| (0.5, 0.5, 0.5) | 0.7207 | 0.7598 | 0.8520 | 3.8414 | 3.9014 | 4.2184 |
| (0.333, 0.5, 0.5) | 0.7205 | 0.7560 | 0.8515 | 3.8405 | 3.9010 | 4.2203 |
| (0.5, 0.333, 0.5) | 0.7192 | 0.7629 | 0.8515 | 3.8485 | 3.9048 | 4.2098 |
| (0.5, 0.333, −0.25) | 0.7157 | 0.7604 | 0.8515 | 3.8267 | 3.8877 | 4.2321 |
| (0.167, 0.333, −0.25) | 0.7218 | 0.7426 | 0.8510 | 3.8144 | 3.8917 | 4.2319 |
| (0.333, 0.167, 0.5) | 0.7180 | 0.7585 | 0.8510 | 3.8637 | 3.9129 | 4.1851 |
| (0.333, 0.167, −0.25) | 0.7155 | 0.7576 | 0.8510 | 3.8205 | 3.9014 | 4.2079 |
| (0.5, 0.167, −0.25) | 0.7149 | 0.7669 | 0.8509 | 3.8289 | 3.8955 | 4.2128 |
| (0.333, 0.5, −0.25) | 0.7187 | 0.7555 | 0.8507 | 3.8262 | 3.8823 | 4.2273 |
| (0.167, 0.333, 0.5) | 0.7220 | 0.7435 | 0.8505 | 3.8449 | 3.9067 | 4.2069 |
| (0.333, 0.333, 0) | 0.7155 | 0.7517 | 0.8505 | 3.8088 | 3.8710 | 4.2290 |
| (0.5, 0.167, 0.5) | 0.7162 | 0.7687 | 0.8503 | 3.8665 | 3.9087 | 4.1900 |
| (0.5, 0.5, 0.25) | 0.7179 | 0.7585 | 0.8503 | 3.8306 | 3.8816 | 4.2265 |
| (0.167, 0.5, 0.5) | 0.7219 | 0.7461 | 0.8502 | 3.8381 | 3.9004 | 4.2234 |
| (0.167, 0.5, −0.25) | 0.7226 | 0.7461 | 0.8500 | 3.8223 | 3.8802 | 4.2327 |
| (0.333, 0.333, 0.25) | 0.7197 | 0.7534 | 0.8498 | 3.8386 | 3.8796 | 4.2090 |
| (0.5, 0, 0.5) | 0.7150 | 0.7715 | 0.8497 | 3.8792 | 3.9072 | 4.1790 |
| (0, 0.5, 0.5) | 0.7250 | 0.7388 | 0.8496 | 3.8367 | 3.9002 | 4.2250 |
| (0.333, 0.167, 0) | 0.7169 | 0.7581 | 0.8495 | 3.7970 | 3.8841 | 4.2089 |
| (0.167, 0.167, 0.5) | 0.7244 | 0.7435 | 0.8494 | 3.8628 | 3.9154 | 4.1844 |
| (0.333, −0.333, 0.5) | 0.7213 | 0.7614 | 0.8494 | 3.8490 | 3.9031 | 4.2157 |
| (0.333, 0.167, 0.25) | 0.7195 | 0.7590 | 0.8493 | 3.8426 | 3.8863 | 4.1905 |
| (0.167, 0.333, 0) | 0.7239 | 0.7406 | 0.8492 | 3.8005 | 3.8708 | 4.2342 |
| (0.333, 0.5, 0.25) | 0.7197 | 0.7542 | 0.8491 | 3.8310 | 3.8792 | 4.2311 |
| (0.5, 0, 0.25) | 0.7160 | 0.7712 | 0.8491 | 3.8366 | 3.8957 | 4.1895 |
| (0, 0.333, 0.5) | 0.7268 | 0.7371 | 0.8490 | 3.8448 | 3.9053 | 4.2115 |
| (0.333, 0, 0.5) | 0.7186 | 0.7639 | 0.8489 | 3.8779 | 3.9101 | 4.1799 |
| (0.167, 0.333, 0.25) | 0.7244 | 0.7417 | 0.8487 | 3.8332 | 3.8793 | 4.2132 |
| (0.167, −0.333, 0.5) | 0.7245 | 0.7480 | 0.8487 | 3.8469 | 3.9036 | 4.2161 |
| (0, 0.5, 0.25) | 0.7262 | 0.7393 | 0.8486 | 3.8223 | 3.8778 | 4.2372 |
| (0.5, 0.333, 0) | 0.7153 | 0.7609 | 0.8486 | 3.8162 | 3.8681 | 4.2249 |
| (0.5, 0.5, 0) | 0.7145 | 0.7573 | 0.8486 | 3.8210 | 3.8627 | 4.2335 |
| (0.167, 0.167, −0.25) | 0.7226 | 0.7441 | 0.8485 | 3.8139 | 3.9045 | 4.2079 |
| (0.5, 0.167, 0) | 0.7165 | 0.7676 | 0.8485 | 3.8049 | 3.8804 | 4.2067 |
| (0.5, 0.333, 0.25) | 0.7189 | 0.7634 | 0.8485 | 3.8401 | 3.8800 | 4.2055 |
| (0.333, 0.5, 0) | 0.7177 | 0.7537 | 0.8484 | 3.8177 | 3.8617 | 4.2371 |
| (0.5, 0, 0) | 0.7172 | 0.7708 | 0.8484 | 3.7984 | 3.8873 | 4.1975 |
| (0, 0.333, −0.25) | 0.7271 | 0.7385 | 0.8483 | 3.8159 | 3.8881 | 4.2375 |
| (0.333, 0, 0.25) | 0.7200 | 0.7645 | 0.8483 | 3.8369 | 3.8947 | 4.1939 |
| (0.167, 0.5, 0.25) | 0.7229 | 0.7455 | 0.8482 | 3.8266 | 3.8775 | 4.2364 |
| (0, 0.167, 0.5) | 0.7307 | 0.7344 | 0.8481 | 3.8640 | 3.9144 | 4.1881 |
| (0.167, 0.5, 0) | 0.7236 | 0.7453 | 0.8480 | 3.8118 | 3.8588 | 4.2443 |
| (0.333, −0.333, 0.25) | 0.7203 | 0.7602 | 0.8480 | 3.8284 | 3.8845 | 4.2375 |
| (0.333, −0.167, 0.5) | 0.7202 | 0.7651 | 0.8480 | 3.8679 | 3.9073 | 4.1958 |
| (0.5, 0.167, 0.25) | 0.7178 | 0.7695 | 0.8479 | 3.8446 | 3.8856 | 4.1873 |
| (0.167, 0.167, 0.25) | 0.7270 | 0.7428 | 0.8478 | 3.8350 | 3.8900 | 4.1918 |
| (0.167, 0, 0.5) | 0.7261 | 0.7463 | 0.8477 | 3.8764 | 3.9151 | 4.1791 |
| (0.333, −0.167, 0.25) | 0.7205 | 0.7649 | 0.8477 | 3.8308 | 3.8928 | 4.2185 |
| (0, 0.5, 0) | 0.7275 | 0.7398 | 0.8476 | 3.8090 | 3.8570 | 4.2479 |
| (0, 0, 0.5) | 0.7321 | 0.7337 | 0.8475 | 3.8763 | 3.9173 | 4.1777 |
| (0.167, 0, 0) | 0.7260 | 0.7500 | 0.8436 | 3.7813 | 3.8932 | 4.1965 |
| (0.167, −0.167, 0.5) | 0.7264 | 0.7483 | 0.8474 | 3.8662 | 3.9106 | 4.1944 |
| (0, 0.333, 0.25) | 0.7281 | 0.7379 | 0.8473 | 3.8299 | 3.8789 | 4.2140 |
| (0.167, 0.167, 0) | 0.7247 | 0.7436 | 0.8471 | 3.7862 | 3.8870 | 4.2102 |
| (0.167, −0.333, 0.25) | 0.7242 | 0.7497 | 0.8469 | 3.8229 | 3.8847 | 4.2403 |
| (0.333, 0, −0.25) | 0.7189 | 0.7646 | 0.8468 | 3.8290 | 3.9010 | 4.1859 |
| (0, 0.167, −0.25) | 0.7292 | 0.7372 | 0.8466 | 3.8157 | 3.9017 | 4.2129 |
| (0, 0.333, 0) | 0.7283 | 0.7391 | 0.8466 | 3.7997 | 3.8674 | 4.2359 |
| (0.167, 0, 0.25) | 0.7272 | 0.7478 | 0.8465 | 3.8294 | 3.8994 | 4.1933 |
| (0.333, −0.333, −0.25) | 0.7222 | 0.7624 | 0.8465 | 3.8372 | 3.8793 | 4.2071 |
| (0.167, −0.333, −0.25) | 0.7261 | 0.7493 | 0.8464 | 3.8324 | 3.8785 | 4.2113 |
| (0.333, 0, 0) | 0.7204 | 0.7649 | 0.8463 | 3.7927 | 3.8893 | 4.1974 |
| (0.167, −0.167, 0.25) | 0.7261 | 0.7508 | 0.8459 | 3.8240 | 3.8958 | 4.2184 |
| (0, 0.167, 0.25) | 0.7306 | 0.7365 | 0.8455 | 3.8296 | 3.8927 | 4.1898 |
| (0, 0.167, 0) | 0.7294 | 0.7385 | 0.8443 | 3.7834 | 3.8860 | 4.2097 |
| (0, 0, 0.25) | 0.7303 | 0.7369 | 0.8452 | 3.8219 | 3.9050 | 4.1884 |
| (0.333, −0.333, 0) | 0.7214 | 0.7613 | 0.8452 | 3.8153 | 3.8652 | 4.2266 |
| (0.167, 0, −0.25) | 0.7250 | 0.7488 | 0.8449 | 3.8217 | 3.9057 | 4.1854 |
| (0.167, −0.333, 0) | 0.7257 | 0.7512 | 0.8446 | 3.8072 | 3.8646 | 4.2324 |
| (0.333, −0.167, −0.25) | 0.7223 | 0.7665 | 0.8445 | 3.8394 | 3.8880 | 4.1866 |
| (0.333, −0.167, 0) | 0.7226 | 0.7663 | 0.8441 | 3.8020 | 3.8797 | 4.2066 |
| (0.167, −0.167, −0.25) | 0.7275 | 0.7506 | 0.8437 | 3.8320 | 3.8915 | 4.1878 |
| (0.167, −0.167, 0) | 0.7271 | 0.7531 | 0.8423 | 3.7914 | 3.8824 | 4.2082 |

BoltzTraP2 returned 0.8532 eV for the valence band's top and 3.7756 eV for the conduction band's bottom. Their difference is a gap of 2.922 eV, against 2.904 eV in the run that relaxed the cell, which had rVV10 and other settings. A semilocal gap is too narrow, and a hybrid functional widens it by mixing in exact exchange. In separate runs in our DFT code, the dielectric-dependent hybrid of r²SCAN made this state's gap 3.858 eV wider than r²SCAN did, so for transport the two sides were moved that much further apart. That matters only for carriers that heat excites across it, and leaves the masses as they are.

A series can swing between its points, so 40 further k-points beside the edges were calculated and kept out of the fit:

| k | V1 calculated | V1 fitted | C1 calculated | C1 fitted |
| --- | --- | --- | --- | --- |
| (−0.005, 0.007, 0.018) | 0.8432 | 0.8432 | 3.7759 | 3.7759 |
| (0.026, −0.019, 0.013) | 0.8432 | 0.8432 | 3.7760 | 3.7761 |
| (0.016, 0.047, −0.048) | 0.8435 | 0.8435 | 3.7776 | 3.7774 |
| (0.068, −0.038, −0.088) | 0.8430 | 0.8430 | 3.7838 | 3.7840 |
| (−0.005, 0.174, 0.018) | 0.8443 | 0.8443 | 3.7849 | 3.7851 |
| (0.026, 0.148, 0.013) | 0.8444 | 0.8444 | 3.7821 | 3.7823 |
| (0.016, 0.214, −0.048) | 0.8455 | 0.8455 | 3.7871 | 3.7867 |
| (0.068, 0.129, −0.088) | 0.8452 | 0.8452 | 3.7835 | 3.7828 |
| (0.162, 0.007, 0.018) | 0.8438 | 0.8438 | 3.7815 | 3.7816 |
| (0.193, −0.019, 0.013) | 0.8436 | 0.8436 | 3.7838 | 3.7838 |
| (0.183, 0.047, −0.048) | 0.8447 | 0.8447 | 3.7827 | 3.7822 |
| (0.235, −0.038, −0.088) | 0.8434 | 0.8435 | 3.7921 | 3.7920 |
| (0.162, 0.174, 0.018) | 0.8472 | 0.8471 | 3.7876 | 3.7879 |
| (0.193, 0.148, 0.013) | 0.8472 | 0.8471 | 3.7871 | 3.7874 |
| (0.183, 0.214, −0.048) | 0.8485 | 0.8485 | 3.7896 | 3.7890 |
| (0.235, 0.129, −0.088) | 0.8476 | 0.8477 | 3.7896 | 3.7887 |
| (0.162, −0.159, 0.018) | 0.8424 | 0.8424 | 3.7903 | 3.7902 |
| (0.193, −0.185, 0.013) | 0.8424 | 0.8424 | 3.7948 | 3.7948 |
| (0.183, −0.119, −0.048) | 0.8420 | 0.8421 | 3.7905 | 3.7907 |
| (0.235, −0.205, −0.088) | 0.8422 | 0.8423 | 3.8063 | 3.8069 |
| (0.329, 0.341, −0.482) | 0.8524 | 0.8524 | 3.8449 | 3.8449 |
| (0.359, 0.315, −0.487) | 0.8524 | 0.8524 | 3.8476 | 3.8477 |
| (0.349, 0.381, 0.452) | 0.8517 | 0.8518 | 3.8450 | 3.8452 |
| (0.401, 0.295, 0.412) | 0.8512 | 0.8511 | 3.8530 | 3.8531 |
| (0.329, 0.341, −0.232) | 0.8528 | 0.8528 | 3.8176 | 3.8176 |
| (0.359, 0.315, −0.237) | 0.8529 | 0.8529 | 3.8190 | 3.8190 |
| (0.349, 0.381, −0.298) | 0.8529 | 0.8529 | 3.8263 | 3.8263 |
| (0.401, 0.295, −0.338) | 0.8531 | 0.8530 | 3.8343 | 3.8342 |
| (0.329, −0.493, −0.482) | 0.8515 | 0.8515 | 3.8402 | 3.8402 |
| (0.359, 0.481, −0.487) | 0.8519 | 0.8519 | 3.8404 | 3.8405 |
| (0.349, −0.453, 0.452) | 0.8510 | 0.8509 | 3.8411 | 3.8410 |
| (0.401, 0.462, 0.412) | 0.8514 | 0.8514 | 3.8411 | 3.8413 |
| (0.495, 0.341, −0.482) | 0.8517 | 0.8517 | 3.8472 | 3.8471 |
| (−0.474, 0.315, −0.487) | 0.8511 | 0.8511 | 3.8499 | 3.8499 |
| (−0.484, 0.381, 0.452) | 0.8512 | 0.8512 | 3.8458 | 3.8460 |
| (−0.432, 0.295, 0.412) | 0.8492 | 0.8492 | 3.8530 | 3.8535 |
| (0.495, 0.341, −0.232) | 0.8514 | 0.8514 | 3.8248 | 3.8249 |
| (−0.474, 0.315, −0.237) | 0.8508 | 0.8509 | 3.8260 | 3.8260 |
| (−0.484, 0.381, −0.298) | 0.8515 | 0.8515 | 3.8318 | 3.8317 |
| (−0.432, 0.295, −0.338) | 0.8507 | 0.8507 | 3.8394 | 3.8391 |

Over all the bands, weighted by how near each level is to its edge, the root mean square miss is 0.2 meV. The series doesn't overshoot the calculated edges.

### Valleys and band edges

A valley is a minimum of a band's distance from the gap. Minima with a barrier of under 15 meV between them count as one valley, which is placed at a point of symmetry if it holds one, and its depth is that of its lowest point. These lie within 0.3 eV of their edge. Copies are those that symmetry makes, less any that are joined in that way, and more copies or bands hold more carriers at the same energy.

| Carriers | k | Depth (eV) | Copies | Bands |
| --- | --- | --- | --- | --- |
| holes | (0.5, 0.5, 0.5) | 0.000 | 1 | 1 |
| holes | (0.5, 0, 0.5) | 0.082 | 1 | 1 |
| holes | (0, 0, 0.5) | 0.121 | 1 | 1 |
| holes | (0.5, 0.5, 0) | 0.192 | 1 | 1 |
| electrons | (0, 0, 0) | 0.000 | 1 | 1 |
| electrons | (0, 0.5, 0) | 0.081 | 1 | 1 |

The highest valence band is 0.01 eV wide among the calculated points, and the lowest conduction band 0.10 eV.

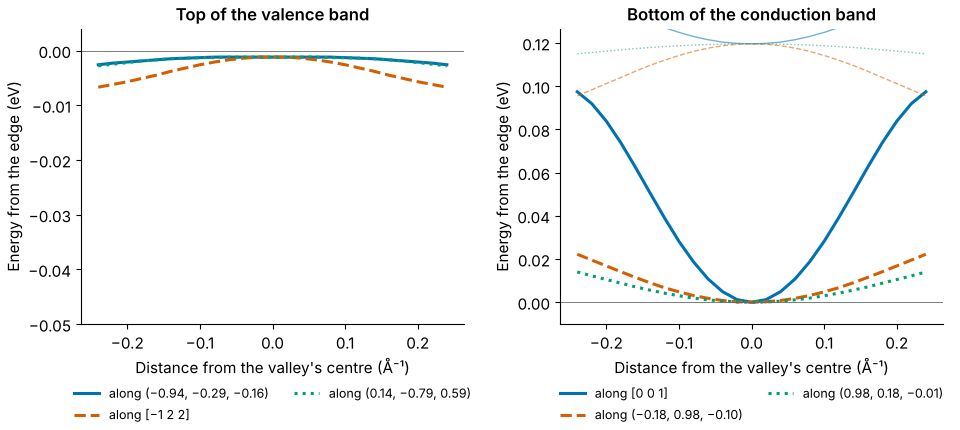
The interpolated bands of Na3Hg2HN6O19 (S2) near each edge, in r²SCAN, along the three principal axes of that side's conductivity. Thick lines are the band at the edge, and thin ones any of the next three that come into view. The two panels have their own scales.

The band at the holes' edge, in eV from that edge, through k = (0.5, 0.5, 0.5):

| Distance (Å⁻¹) | Along (−0.94, −0.29, −0.16) | Along [−1 2 2] | Along (0.14, −0.79, 0.59) |
| --- | --- | --- | --- |
| −0.24 | −0.0026 | −0.0067 | −0.0028 |
| −0.22 | −0.0023 | −0.0062 | −0.0025 |
| −0.20 | −0.0021 | −0.0057 | −0.0022 |
| −0.18 | −0.0019 | −0.0051 | −0.0019 |
| −0.16 | −0.0017 | −0.0045 | −0.0017 |
| −0.14 | −0.0015 | −0.0038 | −0.0015 |
| −0.12 | −0.0014 | −0.0032 | −0.0014 |
| −0.10 | −0.0013 | −0.0026 | −0.0013 |
| −0.08 | −0.0012 | −0.0021 | −0.0013 |
| −0.06 | −0.0012 | −0.0017 | −0.0012 |
| −0.04 | −0.0012 | −0.0014 | −0.0012 |
| −0.02 | −0.0012 | −0.0012 | −0.0012 |
| 0.00 | −0.0012 | −0.0012 | −0.0012 |
| 0.02 | −0.0012 | −0.0012 | −0.0012 |
| 0.04 | −0.0012 | −0.0014 | −0.0012 |
| 0.06 | −0.0012 | −0.0017 | −0.0012 |
| 0.08 | −0.0012 | −0.0021 | −0.0013 |
| 0.10 | −0.0013 | −0.0026 | −0.0013 |
| 0.12 | −0.0014 | −0.0032 | −0.0014 |
| 0.14 | −0.0015 | −0.0038 | −0.0015 |
| 0.16 | −0.0017 | −0.0045 | −0.0017 |
| 0.18 | −0.0019 | −0.0051 | −0.0019 |
| 0.20 | −0.0021 | −0.0057 | −0.0022 |
| 0.22 | −0.0023 | −0.0062 | −0.0025 |
| 0.24 | −0.0026 | −0.0067 | −0.0028 |

Its rise is its mean move away from the gap at ±0.04 Å⁻¹, and a parabola has m/mₑ = 3.81 eV Å² × k² over that rise. These masses are the fitted series' at this one point, and the next section's average over all the warm carriers.

| Along | Rise (meV) | Mass (mₑ) |
| --- | --- | --- |
| (−0.94, −0.29, −0.16) | 0.00 | flat |
| [−1 2 2] | 0.20 | flat |
| (0.14, −0.79, 0.59) | 0.00 | flat |

The band at the electrons' edge, in eV from that edge, through k = (0, 0, 0):

| Distance (Å⁻¹) | Along [0 0 1] | Along (−0.18, 0.98, −0.10) | Along (0.98, 0.18, −0.01) |
| --- | --- | --- | --- |
| −0.24 | 0.0974 | 0.0222 | 0.0140 |
| −0.22 | 0.0919 | 0.0195 | 0.0122 |
| −0.20 | 0.0838 | 0.0168 | 0.0105 |
| −0.18 | 0.0738 | 0.0141 | 0.0088 |
| −0.16 | 0.0625 | 0.0115 | 0.0071 |
| −0.14 | 0.0507 | 0.0090 | 0.0056 |
| −0.12 | 0.0391 | 0.0067 | 0.0042 |
| −0.10 | 0.0282 | 0.0048 | 0.0030 |
| −0.08 | 0.0187 | 0.0031 | 0.0019 |
| −0.06 | 0.0108 | 0.0018 | 0.0011 |
| −0.04 | 0.0049 | 0.0008 | 0.0005 |
| −0.02 | 0.0012 | 0.0002 | 0.0001 |
| 0.00 | 0.0000 | 0.0000 | 0.0000 |
| 0.02 | 0.0012 | 0.0002 | 0.0001 |
| 0.04 | 0.0049 | 0.0008 | 0.0005 |
| 0.06 | 0.0108 | 0.0018 | 0.0011 |
| 0.08 | 0.0187 | 0.0031 | 0.0019 |
| 0.10 | 0.0282 | 0.0048 | 0.0030 |
| 0.12 | 0.0391 | 0.0067 | 0.0042 |
| 0.14 | 0.0507 | 0.0090 | 0.0056 |
| 0.16 | 0.0625 | 0.0115 | 0.0071 |
| 0.18 | 0.0738 | 0.0141 | 0.0088 |
| 0.20 | 0.0838 | 0.0168 | 0.0105 |
| 0.22 | 0.0919 | 0.0195 | 0.0122 |
| 0.24 | 0.0974 | 0.0222 | 0.0140 |

Its rises and masses are found in the same way.

| Along | Rise (meV) | Mass (mₑ) |
| --- | --- | --- |
| [0 0 1] | 4.90 | 1.2 |
| (−0.18, 0.98, −0.10) | 0.80 | 7.6 |
| (0.98, 0.18, −0.01) | 0.50 | 12 |

### Effective masses

The mass that counts for conduction averages over every valley and band that the carriers occupy. With one time τ between collisions, σ = ne²τ/m, so the calculated σ/τ and n give the tensor 1/m without any knowledge of τ.

For holes at 300 K, BoltzTraP2 returned these densities and conductivities, with σ/τ in 10¹⁶ S/(m s):

| Fermi level into the band (eV) | Holes per cm³ | xx | xy | xz | yy | yz | zz |
| --- | --- | --- | --- | --- | --- | --- | --- |
| −0.310 | 1.42×10¹⁶ | 0.0001 | 0.0000 | 0.0000 | 0.0000 | 0.0000 | 0.0000 |
| −0.290 | 3.07×10¹⁶ | 0.0001 | 0.0000 | 0.0000 | 0.0001 | 0.0000 | 0.0001 |
| −0.270 | 6.66×10¹⁶ | 0.0003 | 0.0000 | 0.0000 | 0.0002 | 0.0000 | 0.0002 |
| −0.250 | 1.44×10¹⁷ | 0.0007 | 0.0001 | 0.0000 | 0.0005 | 0.0000 | 0.0005 |
| −0.230 | 3.13×10¹⁷ | 0.0015 | 0.0002 | 0.0001 | 0.0010 | 0.0001 | 0.0010 |
| −0.210 | 6.78×10¹⁷ | 0.0033 | 0.0004 | 0.0002 | 0.0022 | 0.0002 | 0.0022 |
| −0.190 | 1.47×10¹⁸ | 0.0071 | 0.0008 | 0.0003 | 0.0047 | 0.0004 | 0.0047 |
| −0.170 | 3.18×10¹⁸ | 0.0154 | 0.0017 | 0.0007 | 0.0102 | 0.0008 | 0.0101 |
| −0.150 | 6.89×10¹⁸ | 0.0333 | 0.0036 | 0.0016 | 0.0220 | 0.0017 | 0.0219 |
| −0.130 | 1.49×10¹⁹ | 0.0720 | 0.0077 | 0.0034 | 0.0474 | 0.0038 | 0.0473 |
| −0.110 | 3.21×10¹⁹ | 0.1551 | 0.0164 | 0.0073 | 0.1016 | 0.0080 | 0.1013 |
| −0.090 | 6.87×10¹⁹ | 0.3316 | 0.0342 | 0.0154 | 0.2152 | 0.0169 | 0.2139 |

Between those rows, the 1.0×10¹⁷ holes per cm³ of a net doping of 10¹⁷ have this σ/τ, in the same unit:

```
    0.000484     0.000052     0.000023
    0.000052     0.000319     0.000025
    0.000023     0.000025     0.000319
```

Dividing by ne²/mₑ = 0.2818, also in that unit, gives 1/m in 1/mₑ:

```
    0.00172     0.00018     0.00008
    0.00018     0.00113     0.00009
    0.00008     0.00009     0.00113
```

Its principal masses are over 30 along (0.94, 0.29, 0.16), over 30 along [−1 2 2] and over 30 along (−0.14, 0.79, −0.59). The conductivity mass of grains side by side is their harmonic mean, 754 mₑ, which says only that the band is flat and its carriers are localised. The Fermi level lies 0.259 eV from the edge, inside the gap, where one parabolic band of free electrons would hold 1.10×10¹⁵ per cm³. The density-of-states mass is therefore (1.00×10¹⁷/1.10×10¹⁵)^(2/3) = 20.3 mₑ.

With four different tenths of the k-points left out of the fit, though never the two at the edges, the conductivity mass is 756.1, 758.2, 762.8 and 759.0. Its largest change, 9.0 mₑ, is taken as the error from the sampling.

For electrons at 300 K, BoltzTraP2 returned these densities and conductivities, with σ/τ in 10¹⁶ S/(m s):

| Fermi level into the band (eV) | Electrons per cm³ | xx | xy | xz | yy | yz | zz |
| --- | --- | --- | --- | --- | --- | --- | --- |
| −0.280 | 1.04×10¹⁶ | 0.0003 | −0.0001 | −0.0001 | 0.0008 | 0.0008 | 0.0085 |
| −0.260 | 2.25×10¹⁶ | 0.0007 | −0.0002 | −0.0001 | 0.0017 | 0.0016 | 0.0183 |
| −0.240 | 4.87×10¹⁶ | 0.0016 | −0.0003 | −0.0003 | 0.0036 | 0.0035 | 0.0397 |
| −0.220 | 1.06×10¹⁷ | 0.0034 | −0.0007 | −0.0007 | 0.0078 | 0.0076 | 0.0861 |
| −0.200 | 2.29×10¹⁷ | 0.0075 | −0.0016 | −0.0014 | 0.0168 | 0.0166 | 0.1867 |
| −0.180 | 4.96×10¹⁷ | 0.0162 | −0.0035 | −0.0031 | 0.0365 | 0.0359 | 0.4046 |
| −0.160 | 1.08×10¹⁸ | 0.0351 | −0.0075 | −0.0068 | 0.0791 | 0.0778 | 0.8765 |
| −0.140 | 2.33×10¹⁸ | 0.0759 | −0.0162 | −0.0146 | 0.1711 | 0.1683 | 1.8976 |
| −0.120 | 5.04×10¹⁸ | 0.1638 | −0.0351 | −0.0318 | 0.3697 | 0.3638 | 4.1021 |
| −0.100 | 1.09×10¹⁹ | 0.3521 | −0.0753 | −0.0690 | 0.7960 | 0.7837 | 8.8397 |
| −0.080 | 2.34×10¹⁹ | 0.7493 | −0.1598 | −0.1501 | 1.7006 | 1.6757 | 18.9212 |
| −0.060 | 5.00×10¹⁹ | 1.5626 | −0.3318 | −0.3276 | 3.5748 | 3.5288 | 39.9336 |

Between those rows, the 1.0×10¹⁷ electrons per cm³ of a net doping of 10¹⁷ have this σ/τ, in the same unit:

```
    0.003263    -0.000699    -0.000627
   -0.000699     0.007354     0.007234
   -0.000627     0.007234     0.081526
```

Dividing by ne²/mₑ = 0.2818, also in that unit, gives 1/m in 1/mₑ:

```
    0.01158    -0.00248    -0.00223
   -0.00248     0.02610     0.02567
   -0.00223     0.02567     0.28931
```

Its principal masses are 3.4 along [0 0 1], over 30 along (−0.18, 0.98, −0.10) and over 30 along (0.98, 0.18, −0.01). The conductivity mass of grains side by side is their harmonic mean, 9.17 mₑ. The Fermi level lies 0.221 eV from the edge, inside the gap, where one parabolic band of free electrons would hold 4.78×10¹⁵ per cm³. The density-of-states mass is therefore (1.00×10¹⁷/4.78×10¹⁵)^(2/3) = 7.59 mₑ.

With four different tenths of the k-points left out of the fit, though never the two at the edges, the conductivity mass is 9.211, 9.260, 9.192 and 9.214. Its largest change, 0.085 mₑ, is taken as the error from the sampling. BoltzTraP2's four fits and sums, for both carriers, took 12 s on 4 CPUs (AMD EPYC).

Hotter carriers reach further from the edge, where a band is no longer a parabola and other valleys begin:

| Carriers | T (K) | Lightest | Middle | Heaviest | Conductivity mass | Density-of-states mass |
| --- | --- | --- | --- | --- | --- | --- |
| holes | 300 | over 30 | over 30 | over 30 | over 30 | 20.3 |
| holes | 600 | over 30 | over 30 | over 30 | over 30 | 12.4 |
| holes | 900 | over 30 | over 30 | over 30 | over 30 | 9.80 |
| electrons | 300 | 3.43 | over 30 | over 30 | 9.17 | 7.59 |
| electrons | 600 | 7.20 | over 30 | over 30 | 19.3 | 7.13 |
| electrons | 900 | 11.5 | over 30 | over 30 | over 30 | 6.24 |

### The undoped crystal

A band holds carriers as N = 2(m kT/2πħ²)^(3/2) levels at its edge would, with m the density-of-states mass above. Heat then excites nᵢ = √(N_c N_v) exp(−E_g/2kT) of each kind. The gap is 2.922 + 3.858 = 6.780 eV, with the correction from the dielectric-dependent hybrid of r²SCAN, and is kept at its value for atoms at rest.

| T (K) | N_c (per cm³) | N_v (per cm³) | E_g/2kT | nᵢ (per cm³) | Fermi level above the valence top (eV) |
| --- | --- | --- | --- | --- | --- |
| 300 | 5.25×10²⁰ | 2.29×10²¹ | 131.14 | 1.22×10⁻³⁶ | 3.409 |
| 600 | 1.35×10²¹ | 3.09×10²¹ | 65.57 | 6.82×10⁻⁸ | 3.412 |
| 900 | 2.03×10²¹ | 4.00×10²¹ | 43.71 | 296 | 3.416 |

### Limits

A mass's error bar is its largest change when a tenth of the k-points is left out of the fit. That covers the sampling alone, and not the functional or the model. No Boltzmann mobility is given for holes. The holes' conductivity mass is over 3 electron masses, so they would go only about an atomic spacing between collisions, and band transport doesn't describe them. No Boltzmann mobility is given for electrons. The electrons' conductivity mass is over 3 electron masses, so they would go only about an atomic spacing between collisions, and band transport doesn't describe them. Whether the crystal can be doped is a question for its defects.

## Thermoelectric transport in Na3Hg2HN6O19 (S2)

The bands are VASP's, in r²SCAN, with a Hubbard U where the polymorph has one.

The values are those of state S2, which stands for the polymorph. The bands, and any rates of scattering, are those of the calculation of the carriers.

### From the bands alone

The Seebeck coefficient S is the mean entropy that a carrier takes with it, over its charge. It depends on how the time between collisions changes with energy, and not on its size, so with few carriers, all of one kind, the bands nearly settle it. Rigid bands are filled to each doping. Two simple models show how much it hangs on the scattering: one time for all carriers, and a rate in proportion to the density of states, as sound waves give. σ/τ is the conductivity for each second of that one time. A mean S is tr(σS)/tr σ, in which each direction counts by its conductivity, so off-diagonal terms can put it outside the three entries shown. The second model's rate can turn the sign of S, which is that model's doing and no prediction. Where heat excites about as many carriers as the doping gives, electrons and holes cancel in S, which then hangs on the gap and on the ratio of their times.

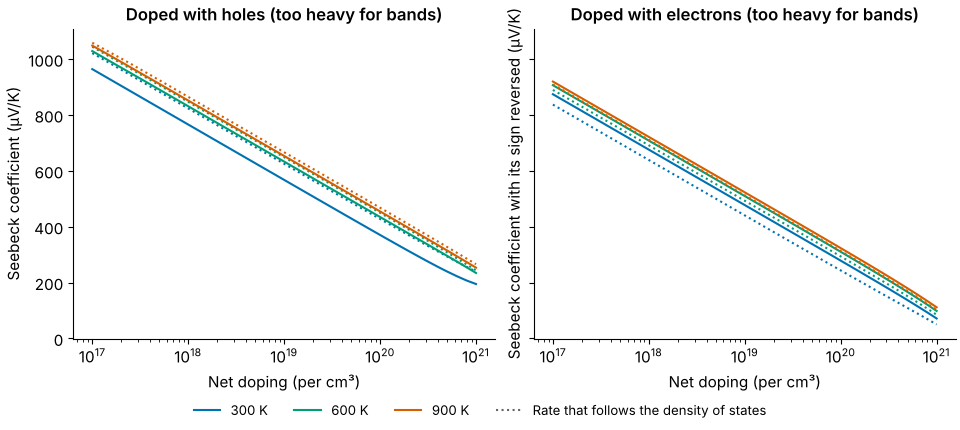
The Seebeck coefficient of Na3Hg2HN6O19 (S2) from its bands alone, for grains side by side. Solid lines give every carrier the same time between collisions, and dotted ones a rate of scattering in proportion to the density of states. Where the carriers are too heavy for bands, the values are only formal.

With holes, which are too heavy for band transport, so that these are formal values, BoltzTraP2's sums give the following, with S in μV/K:

| T (K) | Net doping per cm³ | Fermi level into the band (eV) | S xx | S yy | S zz | Mean S | Mean S in the second model | σ/τ (S/(m s)) |
| --- | --- | --- | --- | --- | --- | --- | --- | --- |
| 300 | 10¹⁷ | −0.259 | +1043 | +928 | +893 | +964 | +1022 | 3.74×10¹² |
| 300 | 3×10¹⁷ | −0.231 | +949 | +834 | +798 | +870 | +927 | 1.12×10¹³ |
| 300 | 10¹⁸ | −0.200 | +845 | +730 | +695 | +766 | +824 | 3.74×10¹³ |
| 300 | 3×10¹⁸ | −0.172 | +750 | +635 | +600 | +671 | +729 | 1.12×10¹⁴ |
| 300 | 10¹⁹ | −0.140 | +647 | +532 | +496 | +568 | +625 | 3.73×10¹⁴ |
| 300 | 3×10¹⁹ | −0.112 | +553 | +437 | +401 | +473 | +531 | 1.12×10¹⁵ |
| 300 | 10²⁰ | −0.080 | +451 | +333 | +296 | +371 | +428 | 3.67×10¹⁵ |
| 300 | 3×10²⁰ | −0.050 | +361 | +238 | +196 | +279 | +335 | 1.06×10¹⁶ |
| 300 | 10²¹ | −0.010 | +274 | +138 | +76 | +195 | +239 | 3.20×10¹⁶ |
| 600 | 10¹⁷ | −0.535 | +1044 | +1005 | +993 | +1029 | +1045 | 3.89×10¹² |
| 600 | 3×10¹⁷ | −0.478 | +950 | +911 | +900 | +935 | +951 | 1.17×10¹³ |
| 600 | 10¹⁸ | −0.415 | +846 | +808 | +796 | +832 | +847 | 3.90×10¹³ |
| 600 | 3×10¹⁸ | −0.359 | +752 | +713 | +702 | +737 | +753 | 1.17×10¹⁴ |
| 600 | 10¹⁹ | −0.296 | +648 | +610 | +598 | +633 | +649 | 3.90×10¹⁴ |
| 600 | 3×10¹⁹ | −0.239 | +553 | +515 | +504 | +539 | +554 | 1.17×10¹⁵ |
| 600 | 10²⁰ | −0.176 | +448 | +412 | +402 | +435 | +450 | 3.90×10¹⁵ |
| 600 | 3×10²⁰ | −0.117 | +351 | +319 | +311 | +340 | +354 | 1.17×10¹⁶ |
| 600 | 10²¹ | −0.045 | +238 | +220 | +225 | +235 | +244 | 3.99×10¹⁶ |
| 900 | 10¹⁷ | −0.822 | +1032 | +1063 | +1086 | +1049 | +1059 | 3.83×10¹² |
| 900 | 3×10¹⁷ | −0.737 | +938 | +972 | +993 | +955 | +969 | 1.15×10¹³ |
| 900 | 10¹⁸ | −0.643 | +834 | +869 | +890 | +852 | +865 | 3.84×10¹³ |
| 900 | 3×10¹⁸ | −0.558 | +740 | +775 | +795 | +757 | +771 | 1.15×10¹⁴ |
| 900 | 10¹⁹ | −0.465 | +636 | +671 | +692 | +654 | +667 | 3.84×10¹⁴ |
| 900 | 3×10¹⁹ | −0.379 | +541 | +576 | +598 | +559 | +572 | 1.15×10¹⁵ |
| 900 | 10²⁰ | −0.285 | +437 | +473 | +495 | +455 | +468 | 3.84×10¹⁵ |
| 900 | 3×10²⁰ | −0.197 | +340 | +380 | +403 | +360 | +373 | 1.15×10¹⁶ |
| 900 | 10²¹ | −0.094 | +229 | +281 | +309 | +253 | +266 | 3.84×10¹⁶ |

With four different tenths of the k-points left out of the fit, the mean S at 300 K and 10¹⁹ holes per cm³ is +567.8, +567.9, +568.8 and +568.4.

With electrons, which are too heavy for band transport, so that these are formal values, BoltzTraP2's sums give the following, with S in μV/K:

| T (K) | Net doping per cm³ | Fermi level into the band (eV) | S xx | S yy | S zz | Mean S | Mean S in the second model | σ/τ (S/(m s)) |
| --- | --- | --- | --- | --- | --- | --- | --- | --- |
| 300 | 10¹⁷ | −0.221 | −835 | −876 | −877 | −875 | −837 | 3.07×10¹⁴ |
| 300 | 3×10¹⁷ | −0.193 | −741 | −781 | −782 | −780 | −743 | 9.21×10¹⁴ |
| 300 | 10¹⁸ | −0.162 | −637 | −678 | −678 | −676 | −639 | 3.07×10¹⁵ |
| 300 | 3×10¹⁸ | −0.133 | −542 | −583 | −584 | −581 | −544 | 9.20×10¹⁵ |
| 300 | 10¹⁹ | −0.102 | −438 | −479 | −480 | −478 | −441 | 3.06×10¹⁶ |
| 300 | 3×10¹⁹ | −0.074 | −344 | −385 | −385 | −383 | −346 | 9.09×10¹⁶ |
| 300 | 10²⁰ | −0.041 | −239 | −282 | −280 | −279 | −244 | 2.93×10¹⁷ |
| 300 | 3×10²⁰ | −0.010 | −141 | −192 | −184 | −183 | −151 | 8.05×10¹⁷ |
| 300 | 10²¹ | +0.032 | −28 | −100 | −70 | −72 | −50 | 1.95×10¹⁸ |
| 600 | 10¹⁷ | −0.492 | −882 | −922 | −906 | −907 | −890 | 1.46×10¹⁴ |
| 600 | 3×10¹⁷ | −0.435 | −788 | −828 | −812 | −812 | −795 | 4.37×10¹⁴ |
| 600 | 10¹⁸ | −0.373 | −684 | −724 | −708 | −708 | −692 | 1.46×10¹⁵ |
| 600 | 3×10¹⁸ | −0.316 | −589 | −629 | −613 | −614 | −597 | 4.37×10¹⁵ |
| 600 | 10¹⁹ | −0.254 | −485 | −525 | −509 | −510 | −493 | 1.45×10¹⁶ |
| 600 | 3×10¹⁹ | −0.196 | −390 | −431 | −415 | −415 | −398 | 4.33×10¹⁶ |
| 600 | 10²⁰ | −0.133 | −286 | −327 | −310 | −310 | −294 | 1.41×10¹⁷ |
| 600 | 3×10²⁰ | −0.073 | −188 | −230 | −212 | −213 | −197 | 3.97×10¹⁷ |
| 600 | 10²¹ | 0.000 | −74 | −120 | −97 | −98 | −85 | 1.04×10¹⁸ |
| 900 | 10¹⁷ | −0.769 | −903 | −939 | −919 | −920 | −910 | 9.21×10¹³ |
| 900 | 3×10¹⁷ | −0.684 | −809 | −845 | −824 | −825 | −815 | 2.76×10¹⁴ |
| 900 | 10¹⁸ | −0.591 | −705 | −742 | −720 | −722 | −711 | 9.21×10¹⁴ |
| 900 | 3×10¹⁸ | −0.506 | −610 | −648 | −626 | −627 | −617 | 2.76×10¹⁵ |
| 900 | 10¹⁹ | −0.412 | −507 | −544 | −522 | −523 | −513 | 9.19×10¹⁵ |
| 900 | 3×10¹⁹ | −0.326 | −412 | −449 | −427 | −428 | −418 | 2.74×10¹⁶ |
| 900 | 10²⁰ | −0.232 | −307 | −345 | −322 | −324 | −313 | 8.97×10¹⁶ |
| 900 | 3×10²⁰ | −0.143 | −210 | −249 | −224 | −226 | −216 | 2.55×10¹⁷ |
| 900 | 10²¹ | −0.036 | −96 | −138 | −109 | −112 | −103 | 6.92×10¹⁷ |

With four different tenths of the k-points left out of the fit, the mean S at 300 K and 10¹⁹ electrons per cm³ is −477.6, −476.9, −477.5 and −477.3.

### Limits

The error bar on a Seebeck coefficient from the bands alone is its largest change when a tenth of the k-points is left out of the fit. That covers the sampling alone, and not the functional or the model. No power factor is given for holes. The holes' conductivity mass is over 3 electron masses, so they would go only about an atomic spacing between collisions, and band transport doesn't describe them. No power factor is given for electrons. The electrons' conductivity mass is over 3 electron masses, so they would go only about an atomic spacing between collisions, and band transport doesn't describe them. The holes are so heavy that they may hop, and the Seebeck coefficient of a band then doesn't apply. The electrons are so heavy that they may hop, and the Seebeck coefficient of a band then doesn't apply. The bands are taken as rigid, and as they are at 0 K. Whether the crystal can be doped so far, or survives these temperatures, isn't decided here.
